# Simulated properties of NaCr3Cl8O, polymorph F2

The nominal charges in NaCr3Cl8O are Na +1, Cr +3, Cl -1 and O -2. A structure search gave the polymorphs and their orderings their names. “The learned potential” is the interatomic potential of that search. Our DFT code, like VASP, is a plane-wave DFT code. r²SCAN+EpsX is a hybrid whose share of exact exchange is set by the crystal's calculated ε∞. These logs supplement a report on the compound, whose other calculations supply the inputs that aren't derived here.

F2-1, one ordering of polymorph F2, as relaxed in r²SCAN+rVV10 with no U, in fractional coordinates:
P1; a 6.016, b 8.264, c 11.671, α 80.3, β 88.9, γ 70.1
Na 0.264 0.707 0.636
Na 0.908 0.391 0.309
Cr 0.535 0.894 0.398
Cr 0.890 0.205 0.728
Cr 0.444 0.088 0.601
Cr 0.771 0.437 0.954
Cr 0.093 0.767 0.270
Cr 0.197 0.565 0.072
Cl 0.568 0.165 0.415
Cl 0.917 0.468 0.766
Cl 0.600 0.397 0.134
Cl 0.236 0.831 0.088
Cl 0.503 0.350 0.651
Cl 0.045 0.256 0.544
Cl 0.284 0.038 0.787
Cl 0.832 0.950 0.691
Cl 0.761 0.168 0.917
Cl 0.147 0.300 0.046
Cl 0.381 0.585 0.880
Cl 0.147 0.031 0.317
Cl 0.935 0.715 0.457
Cl 0.816 0.698 0.981
Cl 0.477 0.631 0.373
Cl 0.701 0.922 0.208
O 0.442 0.889 0.552
O 0.100 0.562 0.223
Na has 5 Cl/O at 2.22–2.88 Å; Cr has 6 Cl/O at 1.84–2.49 Å.
By those neighbours, no two Na share an anion; the Cr polyhedra share edges with one another and form sheets. All the bonds between cations and anions together form a three-dimensional network.

F2-5, one ordering of polymorph F2, as relaxed in r²SCAN+rVV10 with no U, in fractional coordinates:
P-1; a 8.586, b 11.443, c 11.656, α 80.9, β 82.5, γ 72.1
Na 2i 0.269 0.020 0.360
Na 2i 0.253 0.353 0.693
Cr 2i 0.829 0.275 0.602
Cr 2i 0.343 0.441 0.276
Cr 2i 0.171 0.384 0.050
Cr 2i 0.314 0.777 0.601
Cr 2i 0.835 0.942 0.267
Cr 2i 0.679 0.894 0.069
Cl 2i 0.095 0.505 0.873
Cl 2i 0.713 0.466 0.913
Cl 2i 0.082 0.553 0.355
Cl 2i 0.892 0.824 0.454
Cl 2i 0.111 0.836 0.213
Cl 2i 0.429 0.607 0.313
Cl 2i 0.207 0.616 0.586
Cl 2i 0.230 0.288 0.239
Cl 2i 0.931 0.774 0.981
Cl 2i 0.062 0.894 0.685
Cl 2i 0.594 0.994 0.872
Cl 2i 0.211 0.947 0.917
Cl 2i 0.587 0.058 0.368
Cl 2i 0.409 0.333 0.461
Cl 2i 0.603 0.331 0.208
Cl 2i 0.416 0.276 0.956
O 2i 0.737 0.168 0.551
O 2i 0.737 0.837 0.220
Na has 5 or 6 Cl/O at 2.23–3.00 Å; Cr has 6 Cl/O at 1.85–2.48 Å.
By those neighbours, no two Na share an anion; the Cr polyhedra share edges with one another and form sheets. All the bonds between cations and anions together form a three-dimensional network.

A calculation below may use another cell or other axes, or relax the structure again.

## Magnetism of NaCr3Cl8O, polymorph F2

These runs look for the magnetic ground state. They fix a Hubbard U, try several fillings of the open shells, and go on to compare spin orders where there are any to compare.

Starting structure, polymorph F2 (state F2-5), as r²SCAN+rVV10 relaxed it
atoms  volume (Å³ an atom)
52     20.608

Our DFT code, linear response in r²SCAN+U, polymorph F2, in a first state, with U in = Cr 4.0 eV, cell repeated 1×1×1
Crystal: 52 atoms, lattice volume = 1071.614 Å³
Cr (atom 40 and its equivalents): n₀ = 4.3399, χ₀ = -0.2751 eV⁻¹, χ = -0.1398 eV⁻¹, U = 3.514 eV
Cr (atom 41 and its equivalents): n₀ = 4.3842, χ₀ = -0.2898 eV⁻¹, χ = -0.1428 eV⁻¹, U = 3.554 eV
Cr (atom 43 and its equivalents): n₀ = 4.3880, χ₀ = -0.2886 eV⁻¹, χ = -0.1426 eV⁻¹, U = 3.546 eV
Cr (atom 46 and its equivalents): n₀ = 4.3398, χ₀ = -0.2741 eV⁻¹, χ = -0.1395 eV⁻¹, U = 3.519 eV
Cr (atom 47 and its equivalents): n₀ = 4.3365, χ₀ = -0.2748 eV⁻¹, χ = -0.1398 eV⁻¹, U = 3.515 eV
Cr (atom 49 and its equivalents): n₀ = 4.3364, χ₀ = -0.2738 eV⁻¹, χ = -0.1394 eV⁻¹, U = 3.518 eV

Our DFT code, linear response in r²SCAN+U, polymorph F2, in the lowest state of the search below, with U in = Cr 3.53 eV, cell repeated 1×1×1
Crystal: 52 atoms, lattice volume = 1071.614 Å³
Cr (atom 40 and its equivalents): n₀ = 4.3542, χ₀ = -0.2797 eV⁻¹, χ = -0.1412 eV⁻¹, U = 3.504 eV
Cr (atom 41 and its equivalents): n₀ = 4.3969, χ₀ = -0.2941 eV⁻¹, χ = -0.1441 eV⁻¹, U = 3.538 eV
Cr (atom 43 and its equivalents): n₀ = 4.4009, χ₀ = -0.2930 eV⁻¹, χ = -0.1440 eV⁻¹, U = 3.531 eV
Cr (atom 46 and its equivalents): n₀ = 4.3540, χ₀ = -0.2787 eV⁻¹, χ = -0.1409 eV⁻¹, U = 3.509 eV
Cr (atom 47 and its equivalents): n₀ = 4.3508, χ₀ = -0.2794 eV⁻¹, χ = -0.1411 eV⁻¹, U = 3.505 eV
Cr (atom 49 and its equivalents): n₀ = 4.3504, χ₀ = -0.2784 eV⁻¹, χ = -0.1408 eV⁻¹, U = 3.508 eV

U by element, polymorph F2. The U used comes from the state before the last search, as the mean over that element's sites, and the last column is how far it moves when recalculated in that search's lowest state
element  U used (eV)  from             change (eV)
Cr       3.53         linear response  -0.01

Occupation-matrix control in r²SCAN+U, polymorph F2, Cr with 3 electrons: 12 of 12 starts converged, and the lowest 10 end within 1 meV an ion of each other
above lowest (eV an ion)  gap (eV)  moments (μB)
0.0000                    1.49      Cr |m| 2.39 to 2.81

Our DFT code, U-ramping in r²SCAN+U, polymorph F2 (some columns)
ramp step   1: up U = 0.0000 eV  F+E_penalty+E_count = -83569.55574094 eV  (n_scf = 21, accepted)
ramp step   2: up U = 0.2500 eV  F+E_penalty+E_count = -83567.82014719 eV  (n_scf = 12, accepted)
ramp step   3: up U = 0.5000 eV  F+E_penalty+E_count = -83566.09580888 eV  (n_scf = 12, accepted)
ramp step   4: up U = 1.0000 eV  F+E_penalty+E_count = -83562.68030793 eV  (n_scf = 13, accepted)
ramp step   5: up U = 1.5000 eV  F+E_penalty+E_count = -83559.30824669 eV  (n_scf = 14, accepted)
ramp step   6: up U = 2.2500 eV  F+E_penalty+E_count = -83554.33002023 eV  (n_scf = 15, accepted)
ramp step   7: up U = 3.0000 eV  F+E_penalty+E_count = -83549.44610586 eV  (n_scf = 15, accepted)
ramp step   8: up U = 3.5300 eV  F+E_penalty+E_count = -83546.05105901 eV  (n_scf = 15, accepted)

The routes to the ground state at that U, polymorph F2. Each is named for its start, which the run is free to leave. The fillings tried have the nominal charge's count of electrons, or one within an electron of it. Where none of them beat the state that the search began with, an element's lowest filling is that state's
route                          E (eV)        gap (eV)  moments (μB)
lowest of all                  -83546.05106  1.492     Cr |m| 2.39 to 2.81
each element's lowest filling  -83546.05106  1.494     Cr |m| 2.39 to 2.81
Our code's search              -83546.05106  1.493     Cr |m| 2.39 to 2.81
U-ramping                      -83546.05106  1.492     Cr |m| 2.39 to 2.81

Unlike fillings after relaxation of the cell and atoms in r²SCAN+U+D4, polymorph F2. The spin orders are calculated on filling 1
state      atoms  volume (Å³ an atom)  space group  E (eV)        gap (eV)  moments (μB)
filling 1  52     21.217               P-1          -83550.9083   1.405     Cr |m| 2.43 to 2.85
filling 2  52     21.023               P-1          -83536.34302  1.926     Cr |m| 0.77 to 0.97

The same in HSE06+D4, polymorph F2
state      E (eV)        gap (eV)  moments (μB)
filling 1  -83378.87061  2.625     Cr |m| 2.38 to 2.77
filling 2  -83366.2471   2.814     Cr |m| 0.76 to 0.93

The primitive cell to which the supercells and wavevectors below refer, and its spins, polymorph F2
a =   8.6599  -0.0044   0.0146  (Å; length 8.660)
b =   3.5582  11.0052   0.0058  (Å; length 11.566)
c =   1.5383   1.4408  11.5770  (Å; length 11.767)
element  fractional position   moment (μB)
Cr       0.8294 0.2750 0.6020  +2.43
Cr       0.3424 0.4415 0.2761  +2.85
Cr       0.1711 0.7254 0.3977  +2.43
Cr       0.1707 0.3841 0.0498  +2.85
Cr       0.6579 0.5589 0.7237  +2.85
Cr       0.8296 0.6165 0.9499  +2.85
Cr       0.3150 0.7768 0.6014  +2.43
Cr       0.8354 0.9425 0.2675  +2.43
Cr       0.6855 0.2236 0.3983  +2.43
Cr       0.6791 0.8947 0.0682  +2.44
Cr       0.1652 0.0579 0.7322  +2.43
Cr       0.3213 0.1058 0.9315  +2.44

Collinear spin orders in r²SCAN+U, polymorph F2: the lowest 14 of 25, each against parallel spins in its own supercell (rows of the matrix on the primitive cell)
supercell    spins         above parallel (meV a primitive cell)  gap (eV)
100/010/001  uuuuduuuuuuu  37.703                                 1.41
100/010/001  uududddduduu  63.418                                 1.53
100/010/001  uuududududdd  72.593                                 1.43
100/010/001  uddduuduuudd  74.386                                 1.53
100/010/001  uuduuddduduu  78.750                                 1.51
100/010/001  ududddududdd  89.394                                 1.43
100/010/001  uddduuuddduu  119.865                                1.52
100/010/001  udduudduuudd  126.836                                1.52
100/010/001  uddduuuududd  130.812                                1.53
100/010/001  ududddduduuu  133.529                                1.43
100/010/001  uuuuuudddddd  143.726                                1.42
100/010/001  uduuduududdd  145.181                                1.43
100/010/001  uudddudduuud  147.928                                1.65
100/010/001  uddduuudduud  152.492                                1.92

The order that is called the lowest from here on, polymorph F2
uuuuuuuuuuuu in 100/010/001

Heisenberg fit, E = −Σ J s·s′ over pairs of unit spins within 7.0 Å, polymorph F2: 25 orders, rms energy 160.455 meV, rms miss of an order that is left out 4.436 meV
pair   distance (Å)  pairs a cell  J (meV)  error (meV)
Cr–Cr  3.06–3.06     4             15.213   0.237
Cr–Cr  3.46–3.56     9             6.091    0.164
Cr–Cr  3.60–3.69     5             4.071    0.229
Cr–Cr  5.73–5.82     10            0.405    0.140
Cr–Cr  5.86–5.93     10            0.306    0.124
Cr–Cr  5.98–6.05     14            0.224    0.165
Cr–Cr  6.09–6.15     14            0.110    0.155
Cr–Cr  6.64–6.74     15            0.015    0.128
Cr–Cr  6.77–6.87     17            -0.174   0.105
Cr–Cr  6.89–6.97     8             -0.100   0.154

Our DFT code, HSE06, polymorph F2, the lowest order, run in supercell 100/010/001
Crystal: 52 atoms, lattice volume = 1103.271 Å³
Magnetization: 36.0000 μB (244.0000 up, 208.0000 down)
Absolute magnetization: 39.8626 μB (∫|ρ↑−ρ↓|, with the PAW one-centre terms)
E sigma→0 (E₀):  -83368.285385 eV

Our DFT code, HSE06, polymorph F2, a rival (uuuuduuuuuuu in 100/010/001), run in supercell 100/010/001
Crystal: 52 atoms, lattice volume = 1103.271 Å³
Magnetization: 30.0000 μB (241.0000 up, 211.0000 down)
Absolute magnetization: 39.8006 μB (∫|ρ↑−ρ↓|, with the PAW one-centre terms)
E sigma→0 (E₀):  -83368.264419 eV

That rival above the lowest order, polymorph F2. It is the closest among the orders that fit one supercell with the lowest, kept their moments before the hybrid and differ from it in the fitted pairs' alignments. The hybrid's difference is rounded to a hundredth of a meV
functional  meV a primitive cell
r²SCAN+U    37.703
HSE06       20.970

Classical Monte Carlo on the fitted couplings, without anisotropy, polymorph F2. The order parameter m is the root of the spins' share in their strongest wavevector, and the other columns are the largest cell's. χ is from the net moment's mean square with nothing subtracted, so in a cell with a net moment it grows with the cell
T (K)  m, 384 spins  m, 1152 spins  m, 3456 spins  C (k_B a spin)  χ (μB/T a spin)  net moment / saturation  wavevector
11.1   0.899         0.887          0.880          0.85            356              0.880                    0 0 0
14.8   0.856         0.844          0.833          1.15            240              0.833                    0 0 0
19.6   0.809         0.785          0.775          1.16            156              0.775                    0 0 0
24.3   0.746         0.727          0.709          1.04            106              0.708                    0 0 0
32.2   0.628         0.593          0.559          1.42            49.5             0.557                    0 0 0
42.7   0.395         0.276          0.176          1.32            2.4              0.135                    0 0 0
52.8   0.314         0.202          0.128          0.87            0.339            0.055                    0.125 0.167 0.833
70.1   0.296         0.183          0.111          0.57            0.116            0.036                    0 0 0.167
86.7   0.292         0.177          0.106          0.43            0.066            0.031                    0.375 0.333 0.5

Peaks in that Monte Carlo, polymorph F2
spins  peak of m's variance (K)  maximum of smoothed C (K)  its height (k_B a spin)
384    38.12                     39.8                       1.76
1152   37.57                     37.1                       1.61
3456   36.93                     34.5                       1.59
peak of m's variance for 8 sets of couplings drawn from the fit's errors, each cooled through half as many temperatures, 384 spins (K): 25.79, 31.2, 37.52, 37.68, 39.32, 41.85, 40.69, 8.02
their standard deviation (K): 11.33
m at the lowest temperature (2 K), from the smallest cell to the largest: 0.982, 0.981, 0.980
the largest cell's strongest wavevector at the 44 temperatures below the peak: 0 0 0 at 44
its highest m there: 0.980

The lowest order after its own relaxation in r²SCAN+U+D4, polymorph F2
state         atoms  volume (Å³ an atom)  space group  E (eV)       gap (eV)  moments (μB)
lowest order  52     21.217               P-1          -83550.9083  1.405     Cr |m| 2.43 to 2.85



Our DFT code, the lowest of the runs with spin–orbit coupling, polymorph F2. Fully relativistic potentials give this energy a zero of its own.
r²SCAN+U gives a shell that isn't half full too little orbital moment, in an f shell by several times, so its orbital and total moments here are unreliable
Magnetization: |M| = 35.9905 μB,  M = (+14.8389, +24.9351, -21.2923) μB
E sigma→0 (E₀):  -83522.538768 eV
--- Hubbard shell moments (per corrected site; Tr N in electrons; μ in μ_B) ---
  shell 0 (Cr): Tr N=4.3326  μ_S=(+1.2392, +2.0825, -1.7784)  μ_L=(-0.0092, -0.0177, +0.0148)  μ=(+1.2300, +2.0648, -1.7637)
  shell 1 (Cr): Tr N=4.3743  μ_S=(+1.2816, +2.1535, -1.8389)  μ_L=(-0.0072, -0.0125, +0.0111)  μ=(+1.2744, +2.1410, -1.8278)
  shell 2 (Cr): Tr N=4.3327  μ_S=(+1.2392, +2.0825, -1.7784)  μ_L=(-0.0092, -0.0177, +0.0148)  μ=(+1.2300, +2.0648, -1.7637)
  shell 3 (Cr): Tr N=4.3778  μ_S=(+1.2813, +2.1530, -1.8385)  μ_L=(-0.0081, -0.0132, +0.0101)  μ=(+1.2732, +2.1398, -1.8284)
  shell 4 (Cr): Tr N=4.3743  μ_S=(+1.2816, +2.1535, -1.8389)  μ_L=(-0.0072, -0.0125, +0.0111)  μ=(+1.2744, +2.1410, -1.8278)
  (the other shells' lines are left out)

Our DFT code, high-frequency dielectric tensor by linear response in HSE06, polymorph F2, and the hybrid's share of exact exchange
  3.422   -0.164    0.363
 -0.164    3.615    0.211
  0.363    0.211    3.434
3 / trace = 3 / 10.471 = 0.287
Our DFT code warned that the k-mesh looks too coarse for this response.

On the structure relaxed in r2SCAN+EpsX+D4, polymorph F2 (52 atoms, P-1, 20.66 Å³ an atom). The gaps are between the points of a coarse k-mesh, and so are upper limits
method and order              E (eV)        gap (eV)  net moment (μB)  moments (μB)
r2SCAN+EpsX+D4, lowest order  -83548.45736  4.486     36.0             Cr |m| 2.36 to 2.75
HSE06+D4, lowest order        -83379.17434  2.719     36.0             Cr |m| 2.33 to 2.73

The lowest order's own cell after that relaxation, and its moments over 0.3 μB, polymorph F2
a =   8.5816   0.0073  -0.0043  (Å; length 8.582)
b =   3.5410  10.9041  -0.0206  (Å; length 11.465)
c =   1.5013   1.4095  11.4806  (Å; length 11.664)
element  fractional position   moment (μB)
Cr       0.8287 0.2747 0.6021  +2.36
Cr       0.3428 0.4415 0.2758  +2.75
Cr       0.1717 0.7257 0.3976  +2.36
Cr       0.1710 0.3838 0.0498  +2.75
Cr       0.6576 0.5589 0.7239  +2.75
Cr       0.8294 0.6167 0.9500  +2.75
Cr       0.3151 0.7768 0.6010  +2.36
Cr       0.8346 0.9422 0.2673  +2.36
Cr       0.6854 0.2236 0.3988  +2.36
Cr       0.6791 0.8945 0.0687  +2.37
Cr       0.1658 0.0583 0.7324  +2.36
Cr       0.3213 0.1060 0.9311  +2.37

Starting structure, polymorph F2 (state F3-2), as r²SCAN+rVV10 relaxed it
atoms  volume (Å³ an atom)
52     20.608

Our DFT code, linear response in r²SCAN+U, polymorph F2, in a first state, with U in = Cr 4.0 eV, cell repeated 1×1×1
Crystal: 52 atoms, lattice volume = 1071.604 Å³
Cr (atom 40 and its equivalents): n₀ = 4.3397, χ₀ = -0.2741 eV⁻¹, χ = -0.1395 eV⁻¹, U = 3.519 eV
Cr (atom 41 and its equivalents): n₀ = 4.3365, χ₀ = -0.2748 eV⁻¹, χ = -0.1398 eV⁻¹, U = 3.515 eV
Cr (atom 42 and its equivalents): n₀ = 4.3400, χ₀ = -0.2750 eV⁻¹, χ = -0.1398 eV⁻¹, U = 3.514 eV
Cr (atom 43 and its equivalents): n₀ = 4.3365, χ₀ = -0.2738 eV⁻¹, χ = -0.1394 eV⁻¹, U = 3.518 eV
Cr (atom 44 and its equivalents): n₀ = 4.3842, χ₀ = -0.2898 eV⁻¹, χ = -0.1428 eV⁻¹, U = 3.554 eV
Cr (atom 45 and its equivalents): n₀ = 4.3881, χ₀ = -0.2886 eV⁻¹, χ = -0.1426 eV⁻¹, U = 3.546 eV
Cr (atom 46 and its equivalents): n₀ = 4.3401, χ₀ = -0.2750 eV⁻¹, χ = -0.1398 eV⁻¹, U = 3.514 eV
Cr (atom 47 and its equivalents): n₀ = 4.3842, χ₀ = -0.2898 eV⁻¹, χ = -0.1428 eV⁻¹, U = 3.554 eV
(the other sites' lines are left out, though they count in each element's mean)

Our DFT code, linear response in r²SCAN+U, polymorph F2, in the lowest state of the search below, with U in = Cr 3.53 eV, cell repeated 1×1×1
Crystal: 52 atoms, lattice volume = 1071.604 Å³
Cr (atom 40 and its equivalents): n₀ = 4.3539, χ₀ = -0.2787 eV⁻¹, χ = -0.1409 eV⁻¹, U = 3.510 eV
Cr (atom 41 and its equivalents): n₀ = 4.3507, χ₀ = -0.2793 eV⁻¹, χ = -0.1411 eV⁻¹, U = 3.505 eV
Cr (atom 42 and its equivalents): n₀ = 4.3543, χ₀ = -0.2796 eV⁻¹, χ = -0.1412 eV⁻¹, U = 3.504 eV
Cr (atom 43 and its equivalents): n₀ = 4.3505, χ₀ = -0.2784 eV⁻¹, χ = -0.1408 eV⁻¹, U = 3.508 eV
Cr (atom 44 and its equivalents): n₀ = 4.3970, χ₀ = -0.2941 eV⁻¹, χ = -0.1441 eV⁻¹, U = 3.539 eV
Cr (atom 45 and its equivalents): n₀ = 4.4010, χ₀ = -0.2930 eV⁻¹, χ = -0.1440 eV⁻¹, U = 3.531 eV
Cr (atom 46 and its equivalents): n₀ = 4.3544, χ₀ = -0.2796 eV⁻¹, χ = -0.1412 eV⁻¹, U = 3.504 eV
Cr (atom 47 and its equivalents): n₀ = 4.3970, χ₀ = -0.2941 eV⁻¹, χ = -0.1441 eV⁻¹, U = 3.538 eV
(the other sites' lines are left out, though they count in each element's mean)

U by element, polymorph F2. The U used comes from the state before the last search, as the mean over that element's sites, and the last column is how far it moves when recalculated in that search's lowest state
element  U used (eV)  from             change (eV)
Cr       3.53         linear response  -0.01

Occupation-matrix control in r²SCAN+U, polymorph F2, Cr with 3 electrons: 12 of 12 starts converged, and the lowest 10 end within 1 meV an ion of each other
above lowest (eV an ion)  gap (eV)  moments (μB)
0.0000                    1.50      Cr |m| 2.39 to 2.81

Our DFT code, U-ramping in r²SCAN+U, polymorph F2 (some columns)
ramp step   1: up U = 0.0000 eV  F+E_penalty+E_count = -83569.55547714 eV  (n_scf = 21, accepted)
ramp step   2: up U = 0.2500 eV  F+E_penalty+E_count = -83567.81988350 eV  (n_scf = 12, accepted)
ramp step   3: up U = 0.5000 eV  F+E_penalty+E_count = -83566.09554405 eV  (n_scf = 12, accepted)
ramp step   4: up U = 1.0000 eV  F+E_penalty+E_count = -83562.68003729 eV  (n_scf = 13, accepted)
ramp step   5: up U = 1.5000 eV  F+E_penalty+E_count = -83559.30796585 eV  (n_scf = 14, accepted)
ramp step   6: up U = 2.2500 eV  F+E_penalty+E_count = -83554.32971635 eV  (n_scf = 15, accepted)
ramp step   7: up U = 3.0000 eV  F+E_penalty+E_count = -83549.44577015 eV  (n_scf = 15, accepted)
ramp step   8: up U = 3.5300 eV  F+E_penalty+E_count = -83546.05069578 eV  (n_scf = 15, accepted)

The routes to the ground state at that U, polymorph F2. Each is named for its start, which the run is free to leave. The fillings tried have the nominal charge's count of electrons, or one within an electron of it. Where none of them beat the state that the search began with, an element's lowest filling is that state's
route                          E (eV)        gap (eV)  moments (μB)
lowest of all                  -83546.0507   1.495     Cr |m| 2.39 to 2.81
each element's lowest filling  -83546.05069  1.496     Cr |m| 2.39 to 2.81
Our code's search              -83546.05069  1.495     Cr |m| 2.39 to 2.81
U-ramping                      -83546.0507   1.495     Cr |m| 2.39 to 2.81

Unlike fillings after relaxation of the cell and atoms in r²SCAN+U+D4, polymorph F2. The spin orders are calculated on filling 1
state      atoms  volume (Å³ an atom)  space group  E (eV)        gap (eV)  moments (μB)
filling 1  52     21.22                P-1          -83550.90794  1.404     Cr |m| 2.43 to 2.85
filling 2  52     21.052               P-1          -83538.81656  1.803     Cr |m| 0.78 to 2.84

The same in HSE06+D4, polymorph F2
state      E (eV)        gap (eV)  moments (μB)
filling 1  -83378.86934  2.625     Cr |m| 2.38 to 2.77
filling 2  -83368.42952  2.673     Cr |m| 0.77 to 2.76

The primitive cell to which the supercells and wavevectors below refer, and its spins, polymorph F2
a =   8.6743  -0.0015   0.0105  (Å; length 8.674)
b =   3.5273  10.9856   0.0028  (Å; length 11.538)
c =   1.5180   1.4805  11.5804  (Å; length 11.773)
element  fractional position   moment (μB)
Cr       0.2914 0.7638 0.0935  +2.43
Cr       0.8116 0.9295 0.7597  +2.43
Cr       0.1474 0.7125 0.8897  +2.43
Cr       0.6555 0.8816 0.5603  +2.44
Cr       0.6342 0.5457 0.2158  +2.85
Cr       0.8061 0.6032 0.4421  +2.85
Cr       0.8056 0.2618 0.0943  +2.43
Cr       0.3188 0.4286 0.7681  +2.85
Cr       0.6617 0.2105 0.8905  +2.43
Cr       0.1471 0.3709 0.5418  +2.85
Cr       0.1415 0.0447 0.2243  +2.43
Cr       0.2977 0.0925 0.4237  +2.44

Collinear spin orders in r²SCAN+U, polymorph F2: the lowest 14 of 26, each against parallel spins in its own supercell (rows of the matrix on the primitive cell)
supercell    spins         above parallel (meV a primitive cell)  gap (eV)
100/010/001  uuuuuudddddd  63.573                                 1.52
100/010/001  udududuuuddd  72.683                                 1.43
100/010/001  ududddduduuu  74.508                                 1.52
100/010/001  uuuuuududddd  78.858                                 1.51
100/010/001  uuudddduduuu  99.875                                 1.53
100/010/001  uduuddddduuu  119.660                                1.51
100/010/001  ududdududduu  126.858                                1.52
100/010/001  udduuuuddduu  128.990                                1.52
100/010/001  uuduuuuddddd  130.923                                1.52
100/010/001  uuudduduuddd  141.835                                1.52
100/010/001  uududddduduu  143.815                                1.42
100/010/001  uduuuududdud  144.362                                1.64
100/010/001  ududduuduudd  145.311                                1.43
100/010/001  uuududdddudu  147.906                                1.65

The order that is called the lowest from here on, polymorph F2
uuuuuuuuuuuu in 100/010/001

Heisenberg fit, E = −Σ J s·s′ over pairs of unit spins within 7.0 Å, polymorph F2: 26 orders, rms energy 158.522 meV, rms miss of an order that is left out 3.552 meV
pair   distance (Å)  pairs a cell  J (meV)         error (meV)
Cr–Cr  3.06–3.06     4             15.175          0.165
Cr–Cr  3.46–3.56     9             6.160           0.097
Cr–Cr  3.60–3.69     5             4.053           0.139
Cr–Cr  5.72–5.82     10            0.400           0.095
Cr–Cr  5.86–5.93     10            0.322           0.084
Cr–Cr  5.99–6.06     14            0.169           0.102
Cr–Cr  6.09–6.15     14            0.095           0.099
Cr–Cr  6.63–6.73     14            0.075           0.094
Cr–Cr  6.74–6.82     11            -0.009          0.107
Cr–Cr  6.84–6.92     12            -0.368          0.117
Cr–Cr  6.96–6.97     3             not determined

Our DFT code, HSE06, polymorph F2, the lowest order, run in supercell 100/010/001
Crystal: 52 atoms, lattice volume = 1103.427 Å³
Magnetization: 36.0000 μB (244.0000 up, 208.0000 down)
Absolute magnetization: 39.8630 μB (∫|ρ↑−ρ↓|, with the PAW one-centre terms)
E sigma→0 (E₀):  -83368.286376 eV

Our DFT code, HSE06, polymorph F2, a rival (uuuuuudddddd in 100/010/001), run in supercell 100/010/001
Crystal: 52 atoms, lattice volume = 1103.427 Å³
Magnetization: 0.0000 μB (226.0000 up, 226.0000 down)
Absolute magnetization: 39.7415 μB (∫|ρ↑−ρ↓|, with the PAW one-centre terms)
E sigma→0 (E₀):  -83368.249790 eV

That rival above the lowest order, polymorph F2. It is the closest among the orders that fit one supercell with the lowest, kept their moments before the hybrid and differ from it in the fitted pairs' alignments. The hybrid's difference is rounded to a hundredth of a meV
functional  meV a primitive cell
r²SCAN+U    63.573
HSE06       36.590

Classical Monte Carlo on the fitted couplings, without anisotropy, polymorph F2. Those that aren't determined keep the damped fit's own values. The order parameter m is the root of the spins' share in their strongest wavevector, and the other columns are the largest cell's. χ is from the net moment's mean square with nothing subtracted, so in a cell with a net moment it grows with the cell
T (K)  m, 384 spins  m, 1152 spins  m, 3456 spins  C (k_B a spin)  χ (μB/T a spin)  net moment / saturation  wavevector
11.2   0.897         0.885          0.877          0.97            349              0.877                    0 0 0
14.9   0.856         0.842          0.832          1.11            237              0.831                    0 0 0
19.8   0.804         0.781          0.771          1.33            153              0.770                    0 0 0
24.5   0.746         0.720          0.704          1.12            103              0.703                    0 0 0
32.5   0.615         0.575          0.552          1.37            47.8             0.550                    0 0 0
43.1   0.361         0.255          0.165          1.34            1.37             0.101                    0.125 0.167 0.833
53.4   0.311         0.202          0.127          0.90            0.304            0.052                    0.125 0.167 0.833
70.8   0.295         0.181          0.110          0.53            0.102            0.034                    0.125 0.167 0.833
87.5   0.291         0.177          0.107          0.44            0.0608           0.030                    0 0 0.167

Peaks in that Monte Carlo, polymorph F2
spins  peak of m's variance (K)  maximum of smoothed C (K)  its height (k_B a spin)
384    37.87                     40.2                       1.55
1152   37.37                     37.5                       1.46
3456   36.98                     37.5                       1.70
peak of m's variance for 8 sets of couplings drawn from the fit's errors, each cooled through half as many temperatures, 384 spins (K): 39.48, 25.28, 39.14, 39.49, 38.92, 38.32, 10.91, 38.52
their standard deviation (K): 10.41
m at the lowest temperature (2 K), from the smallest cell to the largest: 0.982, 0.981, 0.979
the largest cell's strongest wavevector at the 44 temperatures below the peak: 0 0 0 at 44
its highest m there: 0.979

The lowest order after its own relaxation in r²SCAN+U+D4, polymorph F2
state         atoms  volume (Å³ an atom)  space group  E (eV)        gap (eV)  moments (μB)
lowest order  52     21.22                P-1          -83550.90794  1.404     Cr |m| 2.43 to 2.85



Our DFT code, the lowest of the runs with spin–orbit coupling, polymorph F2. Fully relativistic potentials give this energy a zero of its own.
r²SCAN+U gives a shell that isn't half full too little orbital moment, in an f shell by several times, so its orbital and total moments here are unreliable
Magnetization: |M| = 35.9905 μB,  M = (+14.7015, +25.0385, -21.2662) μB
E sigma→0 (E₀):  -83522.539341 eV
--- Hubbard shell moments (per corrected site; Tr N in electrons; μ in μ_B) ---
  shell 0 (Cr): Tr N=4.3318  μ_S=(+1.2290, +2.0930, -1.7774)  μ_L=(-0.0091, -0.0172, +0.0143)  μ=(+1.2199, +2.0758, -1.7631)
  shell 1 (Cr): Tr N=4.3288  μ_S=(+1.2298, +2.0946, -1.7792)  μ_L=(-0.0091, -0.0176, +0.0144)  μ=(+1.2207, +2.0770, -1.7648)
  shell 2 (Cr): Tr N=4.3328  μ_S=(+1.2276, +2.0910, -1.7762)  μ_L=(-0.0091, -0.0177, +0.0147)  μ=(+1.2186, +2.0733, -1.7614)
  shell 3 (Cr): Tr N=4.3289  μ_S=(+1.2336, +2.1008, -1.7841)  μ_L=(-0.0096, -0.0171, +0.0138)  μ=(+1.2240, +2.0837, -1.7703)
  shell 4 (Cr): Tr N=4.3743  μ_S=(+1.2698, +2.1625, -1.8367)  μ_L=(-0.0071, -0.0125, +0.0111)  μ=(+1.2626, +2.1499, -1.8257)
  (the other shells' lines are left out)

Our DFT code, high-frequency dielectric tensor by linear response in HSE06, polymorph F2, and the hybrid's share of exact exchange
  3.424   -0.165    0.362
 -0.165    3.613    0.212
  0.362    0.212    3.434
3 / trace = 3 / 10.471 = 0.287
Our DFT code warned that the k-mesh looks too coarse for this response.

On the structure relaxed in r2SCAN+EpsX+D4, polymorph F2 (52 atoms, P-1, 20.663 Å³ an atom). The gaps are between the points of a coarse k-mesh, and so are upper limits
method and order              E (eV)        gap (eV)  net moment (μB)  moments (μB)
r2SCAN+EpsX+D4, lowest order  -83548.45697  4.486     36.0             Cr |m| 2.36 to 2.75
HSE06+D4, lowest order        -83379.1734   2.719     36.0             Cr |m| 2.33 to 2.73

The lowest order's own cell after that relaxation, and its moments over 0.3 μB, polymorph F2
a =   8.5961   0.0109  -0.0076  (Å; length 8.596)
b =   3.5112  10.8867  -0.0240  (Å; length 11.439)
c =   1.4824   1.4481  11.4820  (Å; length 11.668)
element  fractional position   moment (μB)
Cr       0.2915 0.7638 0.0930  +2.36
Cr       0.8109 0.9291 0.7594  +2.36
Cr       0.1480 0.7127 0.8897  +2.36
Cr       0.6555 0.8814 0.5608  +2.37
Cr       0.6339 0.5457 0.2160  +2.75
Cr       0.8058 0.6035 0.4422  +2.75
Cr       0.8051 0.2616 0.0943  +2.36
Cr       0.3192 0.4285 0.7680  +2.75
Cr       0.6616 0.2104 0.8910  +2.36
Cr       0.1473 0.3707 0.5418  +2.75
Cr       0.1422 0.0451 0.2246  +2.36
Cr       0.2976 0.0928 0.4232  +2.37

### Limits

An order is the lowest only among the collinear ones that were tried, and on the one state of the open shells that they started from. Any temperature is for classical spins with fitted couplings. For an open f shell that isn't half filled, those leave out the shell's large anisotropy, and the temperature is no prediction.

## Charges and bonding of NaCr3Cl8O in polymorph F2

Values are for ordering F2-1 (P1) alone. It stands for 85% of this polymorph's weight at 300 K, which includes any orderings that have no DFT of their own.

Bader's analysis divides space at the surfaces across which the electron density has no gradient, so that each nucleus has a basin. The basins were found in the density of all electrons, rebuilt from the projector-augmented waves, with the weights of Yu and Trinkle in critic2. The smooth valence density was then added up in them, since a grid can't resolve the cusps at the nuclei.

The cell has 26 atoms, and these vectors in Å, which fix the axes x, y and z and all fractional coordinates: a₁ = (6.0161, 0.0255, -0.0185); a₂ = (2.7859, 7.7803, 0.0024); a₃ = (0.2426, 2.0046, 11.4946). The density is that of r²SCAN+rVV10 in VASP at 600 eV, on a 4×3×2 mesh of k-points, and is tabulated on a grid of 108×144×200 points. A Hubbard U − J of 2.2 eV on the d shell of Cr is added, as calculated in VASP for this composition, chosen within the range tried to match HSE06's moment, and the structure is kept as it was relaxed, without a U and with the relaxation's own spins. The spins are parallel, as in the relaxation, which need not be the lowest order.

```
       N       E                     dE             d eps       ncg     rms          rms(c)
DAV:   1     0.454409619864E+04    0.45441E+04   -0.10148E+05  9270   0.185E+03
DAV:   2     0.731809171101E+03   -0.38123E+04   -0.36375E+04 13060   0.104E+03
DAV:   3    -0.154866381228E+03   -0.88668E+03   -0.83541E+03 15820   0.590E+02
DAV:   4    -0.312577201103E+03   -0.15771E+03   -0.15087E+03 16060   0.313E+02
DAV:   5    -0.331848857196E+03   -0.19272E+02   -0.18023E+02 16000   0.965E+01
DAV:   6    -0.335597841787E+03   -0.37490E+01   -0.34913E+01 15820   0.300E+01    0.444E+01
DAV:   7    -0.243833325877E+03    0.91765E+02   -0.10860E+02 14560   0.102E+02    0.231E+01
DAV:   8    -0.244397507344E+03   -0.56418E+00   -0.40767E+01 15400   0.537E+01    0.188E+01
DAV:   9    -0.245582432186E+03   -0.11849E+01   -0.48109E+00 14620   0.174E+01    0.149E+01
DAV:  10    -0.245904388715E+03   -0.32196E+00   -0.33742E+00 15270   0.186E+01    0.393E+00
DAV:  11    -0.246208860328E+03   -0.30447E+00   -0.66862E-01 15260   0.638E+00    0.248E+00
DAV:  12    -0.246252989868E+03   -0.44130E-01   -0.10173E-01 15390   0.647E+00    0.117E+00
DAV:  13    -0.246257178363E+03   -0.41885E-02   -0.34987E-02 15950   0.172E+00    0.650E-01
DAV:  14    -0.246254494984E+03    0.26834E-02   -0.14933E-02 14860   0.656E-01    0.273E-01
DAV:  15    -0.246254734403E+03   -0.23942E-03   -0.39033E-03 15340   0.440E-01    0.156E-01
DAV:  16    -0.246254666715E+03    0.67688E-04   -0.49979E-04 14000   0.258E-01    0.117E-01
DAV:  17    -0.246254768575E+03   -0.10186E-03   -0.38552E-04 14590   0.209E-01    0.513E-02
DAV:  18    -0.246254786774E+03   -0.18199E-04   -0.12275E-04 12130   0.996E-02    0.311E-02
DAV:  19    -0.246254791719E+03   -0.49454E-05   -0.29313E-05  7970   0.487E-02
   1 F= -.24625479E+03 E0= -.24625479E+03  d E =-.425297E-66  mag=    18.0000
```

This is critic2's table, with the atoms in order of atomic number. Volumes are in bohr³, each of 0.14818 Å³. The last column has the valence electrons in each basin, and the columns cp, ncp and mult, which label the sites, aren't used. Nor are Pop and Lap, the sums of the whole density and its Laplacian, which the cusps spoil.

```
* Integrated atomic properties
# Integrable properties 1 to 4
# Id   cp   ncp   Name  Z   mult     Volume            Pop             Lap          electrons
  1    1    1      O    8   --   1.08885573E+02  9.15806179E+00 -9.25019829E-01  7.15689376E+00
  2    2    2      O    8   --   1.07175949E+02  9.15238720E+00  4.24688377E-01  7.15028321E+00
  3    3    3      Na   11  --   6.57708426E+01  1.00638862E+01 -2.43009818E-01  6.10725901E+00
  4    4    4      Na   11  --   6.38899296E+01  1.00921829E+01 -1.55448241E-01  6.11025000E+00
  5    5    5      Cl   17  --   1.82561882E+02  1.77588676E+01  1.26386462E+00  7.60732017E+00
  6    6    6      Cl   17  --   1.87181467E+02  1.75860227E+01  1.01717179E+00  7.59472520E+00
  7    7    7      Cl   17  --   1.77341862E+02  1.82050150E+01  1.02588633E-01  7.61389334E+00
  8    8    8      Cl   17  --   1.80083455E+02  1.72248830E+01  1.57459937E+00  7.57155241E+00
  9    9    9      Cl   17  --   1.79990146E+02  1.74281185E+01 -3.24514132E-01  7.64927137E+00
  10   10   10     Cl   17  --   1.76128685E+02  1.79125331E+01 -1.34461366E-02  7.61958853E+00
  11   11   11     Cl   17  --   1.88160752E+02  1.73060085E+01 -1.42393534E-01  7.58479506E+00
  12   12   12     Cl   17  --   1.82791756E+02  1.81161337E+01  1.12827878E-01  7.61814256E+00
  13   13   13     Cl   17  --   1.84067629E+02  1.75676582E+01  1.35455105E+00  7.55734293E+00
  14   14   14     Cl   17  --   1.87550604E+02  1.79692774E+01 -1.28551513E+00  7.58801264E+00
  15   15   15     Cl   17  --   1.81635735E+02  1.81910686E+01  1.95532514E-01  7.64828241E+00
  16   16   16     Cl   17  --   1.78869476E+02  1.73649632E+01  9.09919396E-01  7.65552088E+00
  17   17   17     Cl   17  --   1.85537935E+02  1.76163470E+01  4.29819294E-02  7.65108887E+00
  18   18   18     Cl   17  --   1.81288762E+02  1.74022221E+01  3.77268600E+00  7.57103367E+00
  19   19   19     Cl   17  --   1.83547788E+02  1.73468135E+01 -7.82018370E-02  7.65288044E+00
  20   20   20     Cl   17  --   1.83221110E+02  1.72930706E+01 -4.50099992E-02  7.60676998E+00
  21   21   21     Cr   24  --   5.93195989E+01  2.15173424E+01 -1.21232167E+00  1.22624876E+01
  22   22   22     Cr   24  --   6.02684363E+01  2.15628645E+01 -1.00098162E+00  1.23035617E+01
  23   23   23     Cr   24  --   5.95931979E+01  2.20226638E+01  1.36672675E+00  1.22710724E+01
  24   24   24     Cr   24  --   6.03669368E+01  2.33729210E+01 -5.04796968E+00  1.23059682E+01
  25   25   25     Cr   24  --   5.97254644E+01  2.22140088E+01 -1.35820752E+00  1.22696161E+01
  26   26   26     Cr   24  --   5.96838679E+01  2.14636642E+01 -3.06099154E-01  1.22723872E+01
------------------------------------------------------------------------------------------------
  Sum                            3.62463884E+03  4.52908985E+02  1.58367763E-12  2.22000000E+02
```

critic2 took 6.6 s, reading the grids included, with 16 threads (AMD EPYC).

The basins hold 222.000 of the cell's 222 valence electrons, and fill 537.12 of its 537.12 Å³. An atom's charge is the valence count that the calculation gives it, less the electrons N in its basin. Its radius is that of a sphere of the basin's volume.

The moments are sums of VASP's spin density in soft-edged spheres round the atoms, as large as can be without overlapping (radii Cr 0.83 Å). They miss the spin between the spheres, so they can lie below VASP's projected moments.

| Site | Atoms | Fractional position | Valence | N | Charge (e) | Volume (Å³) | Radius (Å) | Moment in a sphere (μB) |
| --- | --- | --- | --- | --- | --- | --- | --- | --- |
| Na1 | 1 | 0.264 0.707 0.636 | 7 | 6.107 | +0.893 | 9.75 | 1.33 | 0.00 |
| Na2 | 1 | 0.908 0.391 0.309 | 7 | 6.110 | +0.890 | 9.47 | 1.31 | 0.00 |
| Cr1 | 1 | 0.535 0.894 0.398 | 14 | 12.262 | +1.738 | 8.79 | 1.28 | +2.34 |
| Cr2 | 1 | 0.890 0.205 0.728 | 14 | 12.304 | +1.696 | 8.93 | 1.29 | +2.37 |
| Cr3 | 1 | 0.444 0.088 0.601 | 14 | 12.271 | +1.729 | 8.83 | 1.28 | +2.33 |
| Cr4 | 1 | 0.771 0.437 0.954 | 14 | 12.306 | +1.694 | 8.95 | 1.29 | +2.37 |
| Cr5 | 1 | 0.092 0.767 0.270 | 14 | 12.270 | +1.730 | 8.85 | 1.28 | +2.34 |
| Cr6 | 1 | 0.197 0.565 0.072 | 14 | 12.272 | +1.728 | 8.84 | 1.28 | +2.34 |
| Cl1 | 1 | 0.568 0.165 0.415 | 7 | 7.607 | -0.607 | 27.05 | 1.86 | -0.01 |
| Cl2 | 1 | 0.917 0.468 0.766 | 7 | 7.595 | -0.595 | 27.74 | 1.88 | -0.02 |
| Cl3 | 1 | 0.600 0.397 0.134 | 7 | 7.614 | -0.614 | 26.28 | 1.84 | -0.02 |
| Cl4 | 1 | 0.236 0.831 0.088 | 7 | 7.572 | -0.572 | 26.69 | 1.85 | -0.01 |
| Cl5 | 1 | 0.503 0.350 0.651 | 7 | 7.649 | -0.649 | 26.67 | 1.85 | -0.01 |
| Cl6 | 1 | 0.045 0.256 0.544 | 7 | 7.620 | -0.620 | 26.10 | 1.84 | -0.02 |
| Cl7 | 1 | 0.284 0.037 0.787 | 7 | 7.585 | -0.585 | 27.88 | 1.88 | -0.02 |
| Cl8 | 1 | 0.832 0.950 0.691 | 7 | 7.618 | -0.618 | 27.09 | 1.86 | -0.02 |
| Cl9 | 1 | 0.761 0.168 0.917 | 7 | 7.557 | -0.557 | 27.28 | 1.87 | -0.02 |
| Cl10 | 1 | 0.147 0.300 0.046 | 7 | 7.588 | -0.588 | 27.79 | 1.88 | -0.02 |
| Cl11 | 1 | 0.381 0.585 0.880 | 7 | 7.648 | -0.648 | 26.92 | 1.86 | -0.01 |
| Cl12 | 1 | 0.147 0.031 0.317 | 7 | 7.655 | -0.655 | 26.51 | 1.85 | -0.01 |
| Cl13 | 1 | 0.935 0.715 0.457 | 7 | 7.651 | -0.651 | 27.49 | 1.87 | -0.02 |
| Cl14 | 1 | 0.816 0.698 0.981 | 7 | 7.571 | -0.571 | 26.86 | 1.86 | -0.02 |
| Cl15 | 1 | 0.477 0.631 0.373 | 7 | 7.653 | -0.653 | 27.20 | 1.87 | -0.02 |
| Cl16 | 1 | 0.701 0.922 0.208 | 7 | 7.607 | -0.607 | 27.15 | 1.86 | -0.01 |
| O1 | 1 | 0.442 0.889 0.552 | 6 | 7.157 | -1.157 | 16.14 | 1.57 | +0.08 |
| O2 | 1 | 0.100 0.562 0.223 | 6 | 7.150 | -1.150 | 15.88 | 1.56 | +0.07 |

For an error bar the charges were found again in r²SCAN+U with lighter settings: 500 eV, a 2×2×1 mesh, a grid of 90×120×162 points and no rVV10.

```
* Integrated atomic properties
# Integrable properties 1 to 4
# Id   cp   ncp   Name  Z   mult     Volume            Pop             Lap          electrons
  1    1    1      O    8   --   1.08681047E+02  9.12142077E+00  9.07165495E-02  7.15150936E+00
  2    2    2      O    8   --   1.06953908E+02  9.14227851E+00  1.40513167E+00  7.14478593E+00
  3    3    3      Na   11  --   6.59450537E+01  1.02156004E+01  5.68632841E-01  6.10660409E+00
  4    4    4      Na   11  --   6.40607743E+01  1.02874245E+01 -3.04423776E-01  6.10959331E+00
  5    5    5      Cl   17  --   1.82622065E+02  1.77791121E+01 -1.92750377E-01  7.60749749E+00
  6    6    6      Cl   17  --   1.87208812E+02  1.76838999E+01 -9.97051823E-01  7.59468829E+00
  7    7    7      Cl   17  --   1.77283856E+02  1.73482292E+01 -1.53199299E-01  7.61411044E+00
  8    8    8      Cl   17  --   1.80060693E+02  1.79580018E+01  7.49873721E-01  7.57120971E+00
  9    9    9      Cl   17  --   1.80068661E+02  1.73008773E+01  9.91795486E-01  7.65073902E+00
  10   10   10     Cl   17  --   1.76068682E+02  1.87826080E+01  8.00372973E-01  7.61979907E+00
  11   11   11     Cl   17  --   1.88153554E+02  1.69891738E+01 -3.08694689E-01  7.58497840E+00
  12   12   12     Cl   17  --   1.82908506E+02  1.95677785E+01 -4.01051924E-01  7.61917667E+00
  13   13   13     Cl   17  --   1.84029877E+02  1.70315942E+01 -6.16656135E-01  7.55698574E+00
  14   14   14     Cl   17  --   1.87669566E+02  1.73531056E+01 -1.82982587E-01  7.58868476E+00
  15   15   15     Cl   17  --   1.81598681E+02  1.72907410E+01  2.10734186E-01  7.64910836E+00
  16   16   16     Cl   17  --   1.78961357E+02  1.73008516E+01  2.09830621E+00  7.65678815E+00
  17   17   17     Cl   17  --   1.85524932E+02  1.93819448E+01 -3.42256430E-01  7.65158206E+00
  18   18   18     Cl   17  --   1.81389500E+02  1.75124506E+01  7.16051251E-01  7.57157279E+00
  19   19   19     Cl   17  --   1.83648828E+02  1.74187457E+01 -5.54387862E-01  7.65404792E+00
  20   20   20     Cl   17  --   1.83203750E+02  1.72580361E+01  4.73666400E-01  7.60695988E+00
  21   21   21     Cr   24  --   5.92821986E+01  2.13598920E+01  1.00048408E+00  1.22636896E+01
  22   22   22     Cr   24  --   6.02166228E+01  2.20422549E+01  8.85998024E-01  1.23036649E+01
  23   23   23     Cr   24  --   5.95120082E+01  2.12621672E+01 -1.06429041E+00  1.22720755E+01
  24   24   24     Cr   24  --   6.03034642E+01  2.11557562E+01 -1.15912891E-01  1.23060145E+01
  25   25   25     Cr   24  --   5.96369646E+01  2.21977758E+01 -3.91294155E+00  1.22705090E+01
  26   26   26     Cr   24  --   5.96454810E+01  2.15328754E+01 -8.45163628E-01  1.22736246E+01
------------------------------------------------------------------------------------------------
  Sum                            3.62463884E+03  4.52274596E+02 -7.28872518E-12  2.22000000E+02
```

critic2 took 4.7 s, reading the grids included, with 16 threads (Intel(R) Xeon(R) Processor).

Then they were found with those settings in the hybrid HSE06, with no U.

```
       N       E                     dE             d eps       ncg     rms          rms(c)
DAV:   1    -0.183291210351E+03   -0.18329E+03   -0.36562E+00  3300   0.182E+01    0.303E+00
DAV:   2    -0.183323351582E+03   -0.32141E-01   -0.20388E-01  4035   0.357E+00    0.280E+00
DAV:   3    -0.183321991357E+03    0.13602E-02   -0.24721E-02  4095   0.156E+00    0.226E+00
DAV:   4    -0.183320210218E+03    0.17811E-02   -0.33617E-03  2775   0.578E-01    0.170E+00
DAV:   5    -0.183319122532E+03    0.10877E-02   -0.28278E-03  2295   0.340E-01    0.127E+00
DAV:   6    -0.183318594201E+03    0.52833E-03   -0.68588E-04  1440   0.376E-01    0.950E-01
DAV:   7    -0.183318341588E+03    0.25261E-03   -0.74949E-04  1440   0.310E-01    0.711E-01
DAV:   8    -0.183318254253E+03    0.87335E-04   -0.73165E-04  1440   0.401E-01    0.532E-01
DAV:   9    -0.183318258461E+03   -0.42080E-05   -0.83029E-04  1500   0.341E-01    0.398E-01
DAV:  10    -0.183318296170E+03   -0.37710E-04   -0.64062E-04  1440   0.369E-01    0.297E-01
DAV:  11    -0.183318344337E+03   -0.48167E-04   -0.55822E-04  1440   0.309E-01    0.222E-01
DAV:  12    -0.183318394024E+03   -0.49687E-04   -0.47249E-04  1440   0.317E-01    0.166E-01
DAV:  13    -0.183318438360E+03   -0.44336E-04   -0.38908E-04  1440   0.263E-01    0.124E-01
DAV:  14    -0.183318476255E+03   -0.37894E-04   -0.31857E-04  1440   0.261E-01
   1 F= -.18331848E+03 E0= -.18331848E+03  d E =-.146439E-81  mag=    18.0000
```

```
* Integrated atomic properties
# Integrable properties 1 to 4
# Id   cp   ncp   Name  Z   mult     Volume            Pop             Lap          electrons
  1    1    1      O    8   --   1.08257061E+02  9.11623368E+00  7.42146899E-02  7.14666896E+00
  2    2    2      O    8   --   1.06547764E+02  9.13685598E+00  1.34907141E+00  7.14016033E+00
  3    3    3      Na   11  --   6.63420557E+01  1.02174013E+01  5.44023461E-01  6.10822139E+00
  4    4    4      Na   11  --   6.44396963E+01  1.02890844E+01 -3.52595862E-01  6.11158098E+00
  5    5    5      Cl   17  --   1.82388005E+02  1.77702864E+01  1.48787279E-01  7.59901401E+00
  6    6    6      Cl   17  --   1.86972696E+02  1.76749288E+01 -8.28427862E-01  7.58530423E+00
  7    7    7      Cl   17  --   1.76940471E+02  1.73389755E+01 -1.46018160E-01  7.60531899E+00
  8    8    8      Cl   17  --   1.79751189E+02  1.79484833E+01  6.75592129E-01  7.56232239E+00
  9    9    9      Cl   17  --   1.79690599E+02  1.72932892E+01  9.01337095E-01  7.64243453E+00
  10   10   10     Cl   17  --   1.75672259E+02  1.87732911E+01  7.82846146E-01  7.61021449E+00
  11   11   11     Cl   17  --   1.87853973E+02  1.69804115E+01 -2.66771846E-01  7.57574093E+00
  12   12   12     Cl   17  --   1.82565212E+02  1.95591781E+01 -1.97639273E-02  7.61000295E+00
  13   13   13     Cl   17  --   1.83708063E+02  1.70218859E+01 -4.71658160E-01  7.54719091E+00
  14   14   14     Cl   17  --   1.87407431E+02  1.73441847E+01  7.66468031E-02  7.58017784E+00
  15   15   15     Cl   17  --   1.81232959E+02  1.72835032E+01  2.06372212E-01  7.64147459E+00
  16   16   16     Cl   17  --   1.78639042E+02  1.72931295E+01  1.85467627E+00  7.64964490E+00
  17   17   17     Cl   17  --   1.85226762E+02  1.93741529E+01 -2.88348514E-01  7.64424171E+00
  18   18   18     Cl   17  --   1.81068037E+02  1.75030333E+01  8.63310816E-01  7.56232982E+00
  19   19   19     Cl   17  --   1.83361821E+02  1.74110448E+01 -3.54719533E-01  7.64703952E+00
  20   20   20     Cl   17  --   1.82921928E+02  1.72500958E+01  4.79291789E-01  7.59967530E+00
  21   21   21     Cr   24  --   6.00863592E+01  2.13821533E+01  4.72357806E-01  1.22855766E+01
  22   22   22     Cr   24  --   6.11313843E+01  2.20696581E+01  2.88273476E-01  1.23303712E+01
  23   23   23     Cr   24  --   6.03173922E+01  2.12847891E+01 -9.66402200E-01  1.22942781E+01
  24   24   24     Cr   24  --   6.12221260E+01  2.11831347E+01 -3.91678917E-01  1.23327823E+01
  25   25   25     Cr   24  --   6.04384225E+01  2.22200401E+01 -3.58613709E+00  1.22924370E+01
  26   26   26     Cr   24  --   6.04561321E+01  2.15553359E+01 -1.04427930E+00  1.22957956E+01
------------------------------------------------------------------------------------------------
  Sum                            3.62463884E+03  4.52274560E+02 -1.22413191E-12  2.22000000E+02
```

The error bar is the root of the sum of the squares of the two changes in each element's mean. It covers the settings and the choice between these two functionals, and not the choice of how to divide space.

| Element | First run (e) | Lighter settings (e) | HSE06 (e) | ± |
| --- | --- | --- | --- | --- |
| Na | +0.891 | +0.892 | +0.890 | 0.002 |
| Cr | +1.719 | +1.718 | +1.695 | 0.024 |
| Cl | -0.612 | -0.612 | -0.604 | 0.009 |
| O | -1.154 | -1.148 | -1.143 | 0.007 |

Hirshfeld's rule divides space otherwise. It shares the density at each point among the atoms in proportion to their free, neutral densities, and usually gives smaller charges. Here it was applied to the smooth valence density of the first run.

```
* Integrated atomic properties
# Integrable properties 1 to 4
# Id   cp   ncp   Name  Z   mult     Volume            Pop             Lap          electrons
  1    1    1      O    8   --   6.83002531E+01  8.46794290E+00 -1.69669792E+00  6.46948305E+00
  2    2    2      O    8   --   6.80037131E+01  8.46552555E+00 -1.68746992E+00  6.46628487E+00
  3    3    3      Na   11  --   1.55546076E+02  1.07728925E+01  1.79677404E+00  6.81361661E+00
  4    4    4      Na   11  --   1.47071948E+02  1.08066128E+01  1.79430778E+00  6.82164316E+00
  5    5    5      Cl   17  --   1.49517800E+02  1.72671738E+01 -8.37575493E-01  7.12263216E+00
  6    6    6      Cl   17  --   1.53303892E+02  1.71092114E+01 -8.24013547E-01  7.12449498E+00
  7    7    7      Cl   17  --   1.46448724E+02  1.77067558E+01 -8.51381796E-01  7.12248804E+00
  8    8    8      Cl   17  --   1.57293420E+02  1.67905038E+01 -6.48679289E-01  7.14406519E+00
  9    9    9      Cl   17  --   1.46870749E+02  1.69316729E+01 -8.82039753E-01  7.15903354E+00
  10   10   10     Cl   17  --   1.44141215E+02  1.74078307E+01 -8.80863829E-01  7.12178275E+00
  11   11   11     Cl   17  --   1.60428027E+02  1.68499021E+01 -7.52432461E-01  7.13509319E+00
  12   12   12     Cl   17  --   1.49526472E+02  1.76140354E+01 -8.72527028E-01  7.12265164E+00
  13   13   13     Cl   17  --   1.61394031E+02  1.71417259E+01 -6.59819796E-01  7.13785349E+00
  14   14   14     Cl   17  --   1.59720462E+02  1.75106374E+01 -7.52160846E-01  7.13596681E+00
  15   15   15     Cl   17  --   1.49013969E+02  1.77040339E+01 -8.73801162E-01  7.16732149E+00
  16   16   16     Cl   17  --   1.45667205E+02  1.68609773E+01 -8.98039026E-01  7.15803554E+00
  17   17   17     Cl   17  --   1.47870082E+02  1.70874047E+01 -9.60268003E-01  7.12886534E+00
  18   18   18     Cl   17  --   1.56489993E+02  1.69605399E+01 -6.99902890E-01  7.13599067E+00
  19   19   19     Cl   17  --   1.46443983E+02  1.68148902E+01 -9.67013785E-01  7.12764649E+00
  20   20   20     Cl   17  --   1.56981346E+02  1.68478063E+01 -7.33118871E-01  7.16785856E+00
  21   21   21     Cr   24  --   1.24649766E+02  2.27997797E+01  2.24983024E+00  1.35280836E+01
  22   22   22     Cr   24  --   1.25911655E+02  2.28204180E+01  1.93522723E+00  1.35417564E+01
  23   23   23     Cr   24  --   1.25934550E+02  2.32997575E+01  2.25368976E+00  1.35317132E+01
  24   24   24     Cr   24  --   1.26274578E+02  2.46324858E+01  1.91874152E+00  1.35461418E+01
  25   25   25     Cr   24  --   1.25500546E+02  2.34933228E+01  2.25109287E+00  1.35322321E+01
  26   26   26     Cr   24  --   1.26334388E+02  2.27451465E+01  2.27814197E+00  1.35372650E+01
------------------------------------------------------------------------------------------------
  Sum                            3.62463884E+03  4.52908985E+02 -9.03721542E-12  2.22000000E+02
```

critic2 took 14.0 s, reading the grids included, with 16 threads (AMD EPYC).

| Element | Valence | Mean N | Hirshfeld charge (e) | Bader charge (e) |
| --- | --- | --- | --- | --- |
| Na | 7 | 6.818 | +0.182 | +0.891 |
| Cr | 14 | 13.536 | +0.464 | +1.719 |
| Cl | 7 | 7.138 | -0.138 | -0.612 |
| O | 6 | 6.468 | -0.468 | -1.154 |

The nominal charges are oxidation states that were assumed with the composition, and not calculated, so they need not be this structure's. Against them the mean Bader charges are Na +0.89 for +1 (89%), Cr +1.72 for +3 (57%), Cl -0.61 for -1 (61%) and O -1.15 for -2 (58%).

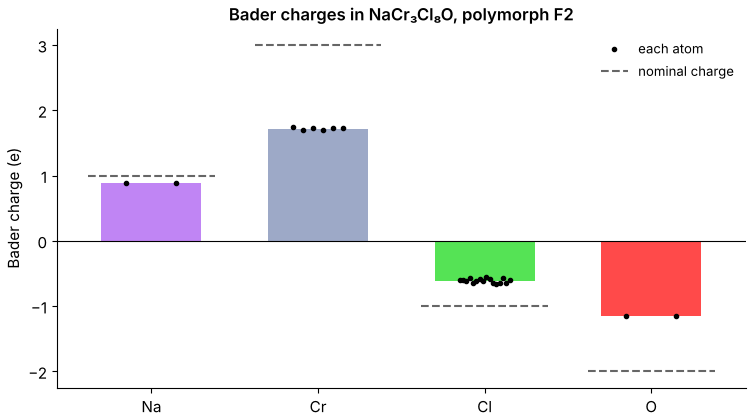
The Bader charge of each atom (dots) and each element's mean (bars), with the assumed nominal charges (dashed).

Neighbours are pairs with no third atom in the sphere that they span, and within 1.2 times either atom's nearest distance, with each distance scaled by the two covalent radii. A contact with under a fifth of the density of the densest one between the same elements is left out, as is one whose line dips twice. Along each pair's straight line the density of all electrons was interpolated, and its least value found. That lies close to the bond critical point of an unbent bond. It is low where closed shells touch, and higher where electrons are shared. Its place divides the distance into two radii.

| Pair | Distance (Å) | In the cell | Least density (e/Å³) | First radius (Å) | Second radius (Å) |
| --- | --- | --- | --- | --- | --- |
| Cr3–O1 | 1.835 | 1 | 0.933 | 0.92 | 0.92 |
| Cr6–O2 | 1.844 | 1 | 0.912 | 0.92 | 0.92 |
| Cr5–O2 | 1.851 | 1 | 0.894 | 0.91 | 0.94 |
| Cr1–O1 | 1.866 | 1 | 0.856 | 0.91 | 0.95 |
| Cr6–Cl4 | 2.326 | 1 | 0.449 | 1.02 | 1.30 |
| Cr2–Cl9 | 2.328 | 1 | 0.459 | 1.02 | 1.30 |
| Cr5–Cl16 | 2.328 | 1 | 0.450 | 1.02 | 1.30 |
| Cr5–Cl4 | 2.331 | 1 | 0.441 | 1.03 | 1.31 |
| Cr4–Cl14 | 2.333 | 1 | 0.454 | 1.03 | 1.31 |
| Cr3–Cl1 | 2.338 | 1 | 0.432 | 1.03 | 1.31 |
| Cr4–Cl10 | 2.338 | 1 | 0.448 | 1.03 | 1.31 |
| Cr4–Cl3 | 2.341 | 1 | 0.439 | 1.03 | 1.31 |
| Cr2–Cl5 | 2.342 | 1 | 0.437 | 1.03 | 1.31 |
| Cr2–Cl7 | 2.343 | 1 | 0.443 | 1.03 | 1.31 |
| Cr4–Cl11 | 2.347 | 1 | 0.433 | 1.03 | 1.31 |
| Cr1–Cl12 | 2.349 | 1 | 0.422 | 1.03 | 1.32 |
| Cr2–Cl2 | 2.349 | 1 | 0.431 | 1.03 | 1.32 |
| Cr2–Cl6 | 2.355 | 1 | 0.419 | 1.04 | 1.32 |
| Cr1–Cl1 | 2.357 | 1 | 0.409 | 1.04 | 1.32 |
| Cr2–Cl8 | 2.357 | 1 | 0.424 | 1.04 | 1.32 |
| Cr6–Cl14 | 2.358 | 1 | 0.414 | 1.04 | 1.32 |
| Cr4–Cl2 | 2.361 | 1 | 0.416 | 1.04 | 1.32 |
| Cr4–Cl9 | 2.364 | 1 | 0.418 | 1.04 | 1.32 |
| Cr3–Cl6 | 2.369 | 1 | 0.396 | 1.04 | 1.33 |
| Cr1–Cl15 | 2.378 | 1 | 0.393 | 1.05 | 1.33 |
| Cr3–Cl7 | 2.380 | 1 | 0.395 | 1.05 | 1.33 |
| Cr6–Cl10 | 2.380 | 1 | 0.393 | 1.05 | 1.33 |
| Cr3–Cl8 | 2.391 | 1 | 0.375 | 1.05 | 1.34 |
| Cr5–Cl13 | 2.394 | 1 | 0.376 | 1.05 | 1.34 |
| Cr1–Cl13 | 2.397 | 1 | 0.373 | 1.05 | 1.34 |
| Cr6–Cl3 | 2.401 | 1 | 0.365 | 1.06 | 1.34 |
| Cr1–Cl16 | 2.425 | 1 | 0.361 | 1.07 | 1.36 |
| Cr5–Cl15 | 2.432 | 1 | 0.344 | 1.07 | 1.36 |
| Cr5–Cl12 | 2.466 | 1 | 0.318 | 1.09 | 1.38 |
| Cr3–Cl5 | 2.473 | 1 | 0.312 | 1.09 | 1.38 |
| Cr6–Cl11 | 2.486 | 1 | 0.303 | 1.09 | 1.39 |
| Na2–O2 | 2.219 | 1 | 0.186 | 1.00 | 1.22 |
| Na1–O1 | 2.225 | 1 | 0.183 | 1.00 | 1.22 |
| Na2–Cl3 | 2.762 | 1 | 0.084 | 1.13 | 1.63 |
| Na1–Cl5 | 2.782 | 1 | 0.080 | 1.14 | 1.64 |
| Na2–Cl6 | 2.807 | 1 | 0.073 | 1.15 | 1.66 |
| Na2–Cl12 | 2.817 | 1 | 0.074 | 1.15 | 1.66 |
| Na1–Cl8 | 2.827 | 1 | 0.072 | 1.16 | 1.67 |
| Na2–Cl15 | 2.851 | 1 | 0.070 | 1.17 | 1.68 |
| Na1–Cl11 | 2.870 | 1 | 0.065 | 1.18 | 1.69 |
| Na1–Cl13 | 2.881 | 1 | 0.065 | 1.18 | 1.70 |

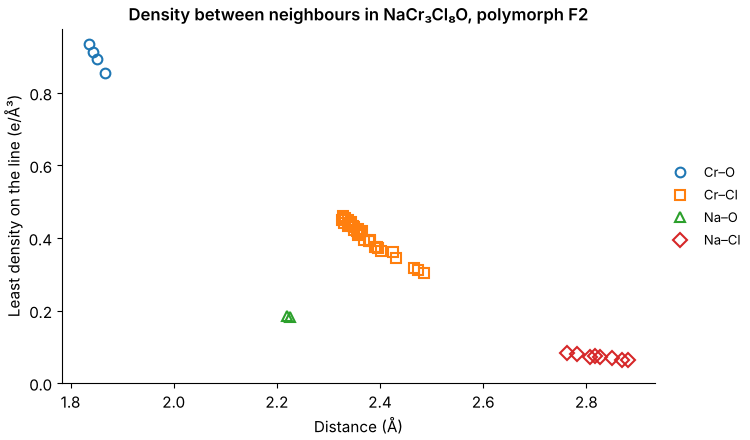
The least electron density on the straight line between each pair of neighbours, against their distance.

This is the density in e/Å³ along the densest contact of each pair of elements, against the share of the way from the first atom to the second.

| Share | Cr–O, 1.84 Å | Cr–Cl, 2.33 Å | Na–O, 2.22 Å | Na–Cl, 2.76 Å |
| --- | --- | --- | --- | --- |
| 0.15 | 17.9 | 13.5 | 12.7 | 6.87 |
| 0.20 | 12.3 | 7.67 | 5.46 | 2.32 |
| 0.25 | 7.84 | 3.54 | 2.27 | 0.792 |
| 0.30 | 4.38 | 1.57 | 0.96 | 0.288 |
| 0.35 | 2.4 | 0.78 | 0.433 | 0.126 |
| 0.40 | 1.43 | 0.507 | 0.236 | 0.0851 |
| 0.45 | 1.03 | 0.461 | 0.186 | 0.0969 |
| 0.50 | 0.933 | 0.526 | 0.218 | 0.144 |
| 0.55 | 1.04 | 0.668 | 0.317 | 0.232 |
| 0.60 | 1.33 | 0.888 | 0.502 | 0.386 |
| 0.65 | 1.82 | 1.2 | 0.832 | 0.639 |
| 0.70 | 2.57 | 1.58 | 1.41 | 1.03 |
| 0.75 | 3.65 | 1.97 | 2.37 | 1.54 |
| 0.80 | 5.06 | 2.6 | 3.9 | 2.06 |
| 0.85 | 6.89 | 7.41 | 5.98 | 3.56 |

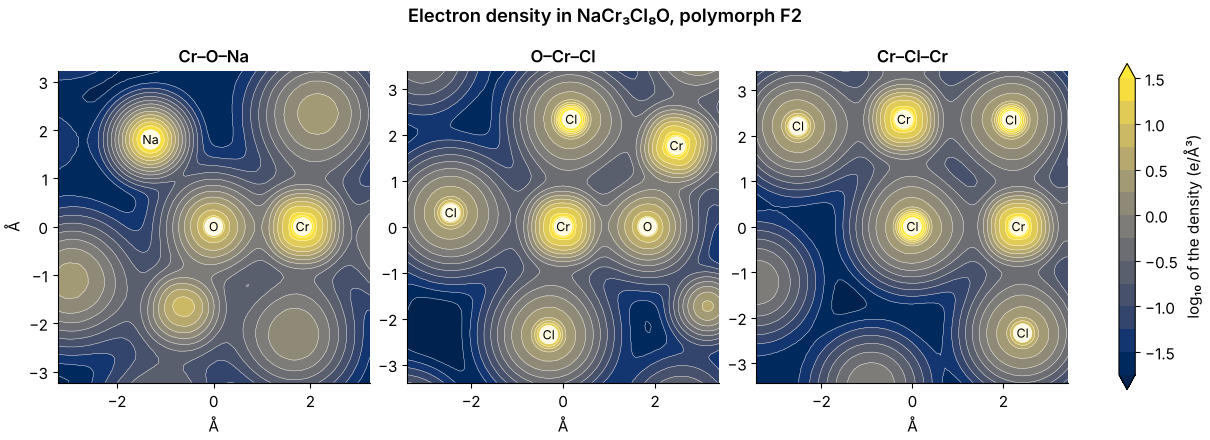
The density of all electrons in planes through Cr–O–Na, O–Cr–Cl and Cr–Cl–Cr, with contours a quarter of a decade apart. Atoms within 0.35 Å of a plane are labelled.

The electron localisation function, ELF, is near 1 where electrons pair, 0.5 in a uniform gas, and near 0 between closed shells. It was found from the smooth valence orbitals, as the mean of the two spins', on a grid of 36×50×70 points, so it is only qualitative near a nucleus, and means nothing inside the cores. These are its values along the same lines.

| Share | Cr–O | Cr–Cl | Na–O | Na–Cl |
| --- | --- | --- | --- | --- |
| 0.25 | 0.65 | 0.58 | 0.30 | 0.34 |
| 0.30 | 0.57 | 0.38 | 0.29 | 0.17 |
| 0.35 | 0.42 | 0.18 | 0.15 | 0.03 |
| 0.40 | 0.25 | 0.11 | 0.04 | 0.01 |
| 0.45 | 0.18 | 0.24 | 0.02 | 0.10 |
| 0.50 | 0.28 | 0.54 | 0.14 | 0.45 |
| 0.55 | 0.50 | 0.78 | 0.47 | 0.76 |
| 0.60 | 0.71 | 0.86 | 0.74 | 0.85 |
| 0.65 | 0.82 | 0.88 | 0.83 | 0.89 |
| 0.70 | 0.83 | 0.87 | 0.86 | 0.91 |
| 0.75 | 0.79 | 0.82 | 0.87 | 0.90 |

| Pair | Mean ELF where the density is least |
| --- | --- |
| Cr–O | 0.25 |
| Cr–Cl | 0.17 |
| Na–O | 0.02 |
| Na–Cl | 0.02 |

Its maxima above 0.6 that lie over 0.45 Å from every nucleus mark bonding pairs, lone pairs, or the closed outer shell of an anion or a cation. One this close to a heavy atom can lie inside its core. In a void with almost no density the function is unreliable. Those over 0.5 Å beyond the nearest atom's covalent radius aren't listed. This is the highest beside each site.

| Nearest site | ELF | Fractional position | Distance (Å) | Next nearest | Its distance (Å) |
| --- | --- | --- | --- | --- | --- |
| Cl9 | 0.92 | 0.639 0.160 0.914 | 0.76 | Cr2 | 2.67 |
| Cl14 | 0.91 | 0.722 0.760 0.014 | 0.77 | Cr6 | 2.79 |
| Cl7 | 0.91 | 0.333 0.080 0.829 | 0.77 | Cr2 | 2.72 |
| Cl10 | 0.91 | 0.250 0.240 0.014 | 0.78 | Cr6 | 2.79 |
| Cl2 | 0.91 | 0.056 0.460 0.771 | 0.82 | Cr4 | 2.73 |
| Cl3 | 0.91 | 0.611 0.300 0.157 | 0.78 | Cr4 | 2.75 |
| Cl4 | 0.91 | 0.361 0.840 0.086 | 0.78 | Cr5 | 2.78 |
| Cl16 | 0.91 | 0.667 0.880 0.157 | 0.80 | Cr5 | 2.69 |
| Cl8 | 0.91 | 0.833 0.880 0.743 | 0.77 | Cr3 | 2.76 |
| Cl1 | 0.91 | 0.694 0.160 0.414 | 0.75 | Cr1 | 2.72 |
| Cl15 | 0.91 | 0.444 0.580 0.429 | 0.77 | Cr5 | 2.69 |
| Cl13 | 0.91 | 0.944 0.620 0.471 | 0.76 | Cr5 | 2.74 |
| Cl6 | 0.91 | 0.000 0.220 0.500 | 0.73 | Na2 | 2.40 |
| Cl5 | 0.91 | 0.417 0.380 0.700 | 0.78 | Na1 | 2.52 |
| Cl11 | 0.91 | 0.361 0.680 0.857 | 0.76 | Na1 | 2.61 |
| Cl12 | 0.91 | 0.056 0.080 0.357 | 0.77 | Na2 | 2.39 |
| O2 | 0.87 | 0.000 0.560 0.229 | 0.61 | Na2 | 1.79 |
| O1 | 0.87 | 0.361 0.860 0.557 | 0.61 | Na1 | 1.70 |
| Cr1 | 0.78 | 0.583 0.900 0.429 | 0.49 | O1 | 1.66 |
| Cr6 | 0.78 | 0.139 0.620 0.086 | 0.52 | O2 | 1.63 |
| Cr2 | 0.78 | 0.861 0.260 0.700 | 0.49 | Cl5 | 2.08 |
| Cr4 | 0.78 | 0.833 0.460 0.943 | 0.48 | Cl14 | 2.06 |
| Cr5 | 0.78 | 0.056 0.780 0.229 | 0.52 | O2 | 1.74 |
| Cr3 | 0.78 | 0.389 0.060 0.614 | 0.47 | O1 | 1.63 |

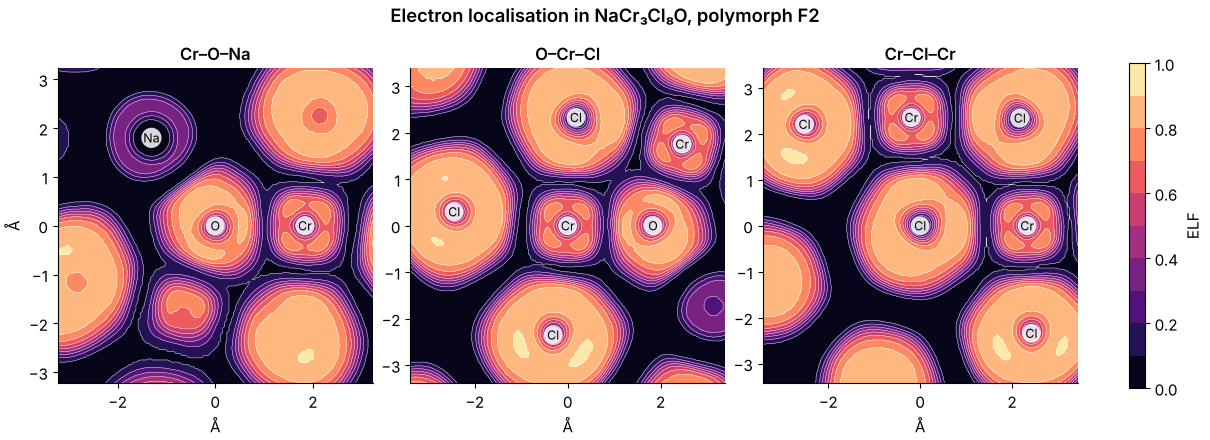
The electron localisation function of the valence electrons in planes through Cr–O–Na, O–Cr–Cl and Cr–Cl–Cr. Atoms within 0.35 Å of a plane are labelled, and values inside their cores mean nothing. Any specks or ragged edges where the density is low are numerical noise.

VASP averages an electron's electrostatic energy in the smooth density over a small sphere round each nucleus. Between atoms of one element, a lower energy tends to bind the core electrons more tightly. It isn't a core level, which also feels exchange and correlation, and the true shape of the atom's own shells inside its sphere. So calculated core levels can split by more or less. These are VASP's values in eV, with the atoms in order of atomic number.

```
 average (electrostatic) potential at core
       1-119.8913       2-119.7932       3 -50.0632       4 -49.9131       5-150.6153
       6-150.9143       7-150.7152       8-150.2967       9-150.6761      10-150.9015
      11-150.6760      12-150.8828      13-150.6982      14-150.5308      15-150.4856
      16-150.2947      17-150.5704      18-150.5131      19-150.5406      20-150.0484
      21-100.7638      22-101.5699      23-100.8862      24-101.4042      25-100.6147
      26-100.6777
```

| Site | Energy at the core (eV) | Below the element's mean (eV) | Madelung potential of the Bader charges (V) | Of the nominal charges (V) |
| --- | --- | --- | --- | --- |
| Na1 | -50.063 | +0.08 | -8.38 | -11.33 |
| Na2 | -49.913 | -0.08 | -8.63 | -11.96 |
| Cr1 | -100.764 | -0.22 | -15.21 | -25.92 |
| Cr2 | -101.570 | +0.58 | -13.19 | -22.54 |
| Cr3 | -100.886 | -0.10 | -14.84 | -25.41 |
| Cr4 | -101.404 | +0.42 | -13.37 | -22.95 |
| Cr5 | -100.615 | -0.37 | -15.36 | -26.32 |
| Cr6 | -100.678 | -0.31 | -15.18 | -26.10 |
| Cl1 | -150.615 | +0.03 | +6.55 | +10.83 |
| Cl2 | -150.914 | +0.33 | +7.02 | +12.31 |
| Cl3 | -150.715 | +0.13 | +6.73 | +11.05 |
| Cl4 | -150.297 | -0.29 | +5.34 | +9.74 |
| Cl5 | -150.676 | +0.09 | +7.53 | +12.21 |
| Cl6 | -150.901 | +0.32 | +7.43 | +12.12 |
| Cl7 | -150.676 | +0.09 | +6.23 | +11.09 |
| Cl8 | -150.883 | +0.30 | +7.08 | +11.68 |
| Cl9 | -150.698 | +0.11 | +5.84 | +11.16 |
| Cl10 | -150.531 | -0.05 | +6.07 | +10.73 |
| Cl11 | -150.486 | -0.10 | +7.09 | +11.58 |
| Cl12 | -150.295 | -0.29 | +6.90 | +10.77 |
| Cl13 | -150.570 | -0.01 | +7.12 | +10.92 |
| Cl14 | -150.513 | -0.07 | +5.86 | +10.64 |
| Cl15 | -150.541 | -0.04 | +6.98 | +10.63 |
| Cl16 | -150.048 | -0.54 | +5.69 | +9.83 |
| O1 | -119.891 | +0.05 | +15.86 | +26.59 |
| O2 | -119.793 | -0.05 | +15.51 | +25.99 |

The Madelung potentials are Ewald sums over point charges at the other nuclei. A higher one binds electrons more tightly, but it leaves out the atom's own charge and the shapes of its neighbours, so it need not follow small shifts. Their energy, E = ½ Σ qV, is -5.12 eV per atom with the Bader charges and -14.49 with the nominal ones.

## Thermal expansion and heat capacity of polymorph F2

The phonons here are calculated in the learned interatomic potential that was used for the structure search.

A harmonic crystal doesn't expand. A real one does because its frequencies change with strain, so that straining it can lower the phonons' free energy at the cost of some elastic energy. Two routes are taken. The first expands to first order about the static structure, which gives every direction. The second finds the least of the free energy over several volumes, which also gives the bulk modulus against temperature, but it keeps the static shape of the cell at each volume. Neither includes the change of frequency that the phonons' own amplitudes bring.

Polymorph F2 is an ensemble of orderings, and the values are those of ordering F2-1 (P1, 26 atoms) alone. It stands for 85% of the weight at 300 K, which is its own and that of any other orderings that weren't calculated and are assigned to it. It is periodic, so disorder among the sites isn't included.

### Ordering F2-1

The ordering (P1, 26 atoms) was taken from DFT and relaxed again in the learned potential, since phonons need a structure at rest in the forces that are used. Its volume went from 20.658 to 20.629 Å³ per atom, a change of −0.1%, and the furthest that an atom moved within the cell was 0.172 Å. The conventional cell is then a = 6.012, b = 8.396 and c = 11.672 Å, with α = 81.4°, β = 90.9° and γ = 67.5°.

The force constants come from moving each of the 26 atoms of the primitive cell by ±0.02 Å along three axes, in a supercell of 312 atoms whose shortest repeat is 19.0 Å. On a mesh of 12×8×6 wave vectors, which avoids Γ, the frequencies reach 19.77 THz and average 6.92 THz. The lowest is 0.12 THz, so none is imaginary.

The mesh's modes are spread as follows, per atom of the crystal. Each mode is divided among the elements by their shares of its kinetic energy.

| Frequency (THz) | All | O | Na | Cl | Cr |
| --- | --- | --- | --- | --- | --- |
| 0.00 to 0.66 | 0.0085 | 0.0003 | 0.0004 | 0.0051 | 0.0028 |
| 0.66 to 1.32 | 0.0453 | 0.0014 | 0.0020 | 0.0280 | 0.0139 |
| 1.32 to 1.98 | 0.1231 | 0.0035 | 0.0057 | 0.0793 | 0.0345 |
| 1.98 to 2.64 | 0.1199 | 0.0029 | 0.0109 | 0.0764 | 0.0298 |
| 2.64 to 3.30 | 0.1896 | 0.0022 | 0.0528 | 0.1091 | 0.0255 |
| 3.30 to 3.96 | 0.2461 | 0.0042 | 0.0454 | 0.1693 | 0.0272 |
| 3.96 to 4.61 | 0.2691 | 0.0047 | 0.0283 | 0.1994 | 0.0367 |
| 4.61 to 5.27 | 0.1826 | 0.0049 | 0.0188 | 0.1247 | 0.0342 |
| 5.27 to 5.93 | 0.1627 | 0.0034 | 0.0188 | 0.0998 | 0.0407 |
| 5.93 to 6.59 | 0.1178 | 0.0029 | 0.0209 | 0.0580 | 0.0360 |
| 6.59 to 7.25 | 0.1635 | 0.0043 | 0.0087 | 0.1369 | 0.0136 |
| 7.25 to 7.91 | 0.3001 | 0.0189 | 0.0060 | 0.2539 | 0.0213 |
| 7.91 to 8.57 | 0.2221 | 0.0312 | 0.0044 | 0.1708 | 0.0157 |
| 8.57 to 9.23 | 0.1851 | 0.0041 | 0.0006 | 0.1263 | 0.0541 |
| 9.23 to 9.89 | 0.1390 | 0.0052 | 0.0038 | 0.0668 | 0.0632 |
| 9.89 to 10.55 | 0.1461 | 0.0051 | 0.0017 | 0.0600 | 0.0793 |
| 10.55 to 11.21 | 0.1412 | 0.0046 | 0.0007 | 0.0521 | 0.0837 |
| 11.21 to 11.87 | 0.0828 | 0.0022 | 0.0003 | 0.0287 | 0.0516 |
| 11.87 to 12.52 | 0.0016 | 0.0000 | 0.0000 | 0.0006 | 0.0010 |
| 17.14 to 17.80 | 0.0220 | 0.0175 | 0.0001 | 0.0001 | 0.0043 |
| 17.80 to 18.46 | 0.0549 | 0.0432 | 0.0004 | 0.0002 | 0.0111 |
| 18.46 to 19.12 | 0.0379 | 0.0318 | 0.0000 | 0.0003 | 0.0058 |
| 19.12 to 19.78 | 0.0390 | 0.0323 | 0.0000 | 0.0003 | 0.0064 |

#### Heat capacity and entropy

With x = hν/kT, a mode adds k·x²eˣ/(eˣ − 1)² to the heat capacity, k[x/(eˣ − 1) − ln(1 − e⁻ˣ)] to the entropy, and hν/2 + kT ln(1 − e⁻ˣ) to the free energy. These are averaged over the mesh, and given per atom. The mean square frequency is 63.08 THz², which corresponds to a Debye temperature of (h/k)·√(5⟨ν²⟩/3) = 492 K.

| T (K) | Free energy (meV) | Energy (meV) | Entropy (k) | Cv (k) | Cv (J/(g K)) |
| --- | --- | --- | --- | --- | --- |
| 0 | 42.94 | 42.94 | 0.0000 | 0.0000 | 0.0000 |
| 30 | 42.86 | 43.13 | 0.1062 | 0.2424 | 0.0547 |
| 40 | 42.73 | 43.42 | 0.1995 | 0.4184 | 0.0945 |
| 50 | 42.51 | 43.86 | 0.3131 | 0.6080 | 0.1373 |
| 75 | 41.48 | 45.68 | 0.6494 | 1.0759 | 0.2430 |
| 100 | 39.69 | 48.44 | 1.0160 | 1.4780 | 0.3338 |
| 125 | 37.10 | 51.98 | 1.3812 | 1.7928 | 0.4049 |
| 150 | 33.75 | 56.11 | 1.7302 | 2.0313 | 0.4588 |
| 200 | 24.90 | 65.61 | 2.3622 | 2.3492 | 0.5306 |
| 250 | 13.52 | 76.18 | 2.9085 | 2.5393 | 0.5735 |
| 300 | −0.06 | 87.40 | 3.3829 | 2.6596 | 0.6007 |
| 350 | −15.55 | 99.04 | 3.7993 | 2.7395 | 0.6187 |
| 400 | −32.73 | 110.97 | 4.1689 | 2.7949 | 0.6312 |
| 450 | −51.42 | 123.10 | 4.5005 | 2.8347 | 0.6402 |
| 500 | −71.47 | 135.38 | 4.8008 | 2.8641 | 0.6469 |
| 600 | −115.17 | 160.25 | 5.3268 | 2.9038 | 0.6558 |
| 700 | −163.06 | 185.38 | 5.7764 | 2.9284 | 0.6614 |
| 800 | −214.56 | 210.69 | 6.1686 | 2.9448 | 0.6651 |
| 900 | −269.24 | 236.12 | 6.5161 | 2.9561 | 0.6676 |
| 1000 | −326.76 | 261.63 | 6.8280 | 2.9643 | 0.6695 |

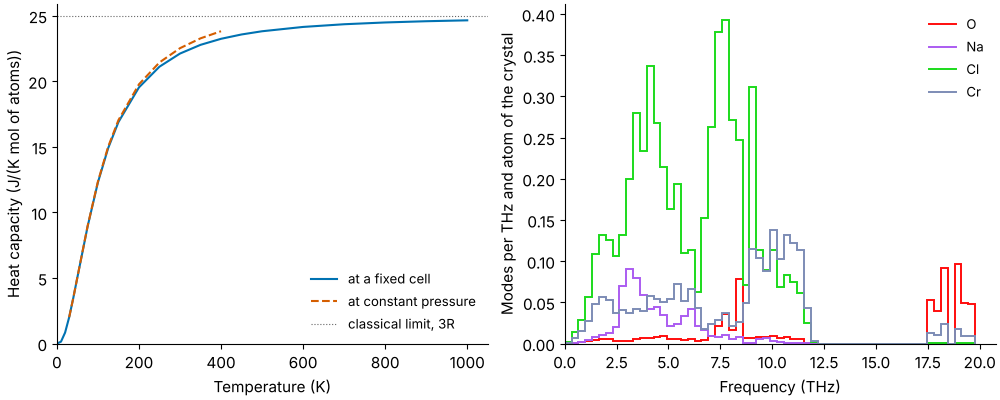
The lattice's heat capacity in ordering F2-1 (left), and the density of the phonons from which it comes, divided among the elements by their shares of each mode's kinetic energy (right). The curve at constant pressure ends before the strain from warming passes 1.7% in the mean or 3% in one direction.

#### Stiffness

The cell was strained by ±0.6% in each of the six Voigt directions, with shears as engineering strains, and its atoms were relaxed each time. x, y and z are the Cartesian axes in which the conventional cell's unit vectors are a = (0.999, 0.030, −0.025), b = (0.355, 0.935, −0.010), c = (0.004, 0.169, 0.986). Stresses are in GPa, and positive in tension.

| Strain | xx | yy | zz | yz | xz | xy | Energy (meV/atom) | Largest shift (Å) |
| --- | --- | --- | --- | --- | --- | --- | --- | --- |
| +xx | 0.444 | 0.105 | 0.114 | 0.044 | −0.004 | 0.004 | 0.174 | 0.010 |
| −xx | −0.455 | −0.110 | −0.117 | −0.042 | 0.006 | −0.006 | 0.174 | 0.011 |
| +yy | 0.107 | 0.233 | 0.171 | 0.072 | 0.004 | 0.000 | 0.091 | 0.015 |
| −yy | −0.108 | −0.247 | −0.174 | −0.069 | −0.002 | −0.001 | 0.094 | 0.015 |
| +zz | 0.115 | 0.169 | 0.279 | 0.103 | −0.002 | −0.003 | 0.109 | 0.017 |
| −zz | −0.116 | −0.175 | −0.290 | −0.101 | 0.003 | 0.002 | 0.111 | 0.017 |
| +yz | 0.045 | 0.070 | 0.102 | 0.141 | −0.007 | 0.008 | 0.058 | 0.007 |
| −yz | −0.041 | −0.071 | −0.103 | −0.139 | 0.008 | −0.009 | 0.054 | 0.008 |
| +xz | −0.003 | 0.003 | −0.002 | −0.005 | 0.099 | 0.076 | 0.041 | 0.010 |
| −xz | 0.007 | −0.004 | 0.003 | 0.008 | −0.098 | −0.076 | 0.038 | 0.011 |
| +xy | 0.007 | 0.000 | −0.002 | 0.009 | 0.075 | 0.072 | 0.030 | 0.013 |
| −xy | −0.003 | 0.000 | 0.003 | −0.006 | −0.075 | −0.072 | 0.031 | 0.013 |

Each column of the stiffness is the difference between two such stresses over 0.012. So C₁₁ = (0.444 − (−0.455))/0.012 = 74.9 GPa. Making the matrix symmetric and giving it the relaxed structure's symmetry changes no entry by more than 0.1 GPa.

| C (GPa) | xx | yy | zz | yz | xz | xy |
| --- | --- | --- | --- | --- | --- | --- |
| xx | 74.9 | 17.9 | 19.3 | 7.2 | −0.8 | 0.8 |
| yy | 17.9 | 40.0 | 28.7 | 11.8 | 0.5 | 0.0 |
| zz | 19.3 | 28.7 | 47.4 | 17.1 | −0.4 | −0.4 |
| yz | 7.2 | 11.8 | 17.1 | 23.4 | −1.1 | 1.4 |
| xz | −0.8 | 0.5 | −0.4 | −1.1 | 16.4 | 12.6 |
| xy | 0.8 | 0.0 | −0.4 | 1.4 | 12.6 | 12.0 |

Its least eigenvalue is 1.2 GPa, so it resists every strain. Its inverse is the compliance S, and one over the sum of S's upper left nine entries is the static bulk modulus under even pressure, 24.2 GPa.

#### Grüneisen parameters

The force constants were calculated again in each of the twelve strained cells. A mode with eigenvector e and angular frequency ω then has γᵢ = −⟨e|∂D/∂εᵢ|e⟩/(2ω²) = −∂ln ω/∂εᵢ, where D is the dynamical matrix, and its volume parameter is the mean of γ along x, y and z. The optical modes at Γ are these. Modes within 0.005 THz share their mean. No separate long-range electric term is added to the phonons, so the splitting of longitudinal from transverse optical modes is missing at Γ and rough near it.

| Mode | THz | Mostly | γ xx | γ yy | γ zz | γ volume |
| --- | --- | --- | --- | --- | --- | --- |
| 4 | 1.54 | Cl 64% | 1.44 | 1.53 | 1.71 | 1.56 |
| 5 | 1.61 | Cl 67% | 0.63 | 1.25 | 2.55 | 1.48 |
| 6 | 1.75 | Cl 58% | 1.59 | 0.72 | 1.21 | 1.17 |
| 7 | 1.81 | Cl 69% | 2.04 | 0.94 | 0.80 | 1.26 |
| 8 | 2.73 | Cl 63% | 0.93 | 2.68 | −0.19 | 1.14 |
| 9 | 2.84 | Na 46% | 1.12 | 0.78 | 3.41 | 1.77 |
| 10 | 2.96 | Cl 51% | 1.55 | 0.52 | 2.96 | 1.68 |
| 11 | 3.09 | Cl 61% | 1.21 | 1.37 | 0.96 | 1.18 |
| 12 | 3.27 | Cl 57% | 1.02 | 1.38 | 1.76 | 1.39 |
| 13 | 3.35 | Cl 70% | 0.63 | 0.86 | 1.32 | 0.93 |
| 14 | 3.43 | Cl 90% | 0.81 | 1.30 | 1.14 | 1.08 |
| 15 | 3.50 | Cl 78% | 0.95 | 1.05 | 0.79 | 0.93 |
| 16 | 3.51 | Cl 85% | 0.91 | 1.12 | 0.81 | 0.95 |
| 17 | 3.69 | Cl 64% | 0.86 | 1.73 | 1.24 | 1.28 |
| 18 | 3.78 | Cl 75% | 1.07 | 0.65 | 1.54 | 1.09 |
| 19 | 3.87 | Cl 71% | 1.38 | 1.33 | 0.97 | 1.23 |
| 20 | 3.90 | Cl 62% | 1.51 | 2.15 | 1.03 | 1.57 |
| 21 | 3.98 | Cl 65% | 1.41 | 1.46 | 1.01 | 1.29 |
| 22 | 4.12 | Cl 78% | 1.30 | 0.73 | 0.30 | 0.78 |
| 23 | 4.30 | Cl 67% | 1.61 | 2.28 | 1.19 | 1.70 |
| 24 | 4.41 | Cl 63% | 1.40 | 2.19 | 0.98 | 1.52 |
| 25 | 4.61 | Cl 71% | 1.03 | 0.36 | 0.70 | 0.69 |
| 26 | 4.64 | Cl 65% | 1.32 | 1.00 | 1.90 | 1.41 |
| 27 | 4.78 | Cl 84% | 1.35 | 0.35 | 0.50 | 0.74 |
| 28 | 4.83 | Cl 87% | 1.37 | 1.23 | 1.33 | 1.31 |
| 29 | 5.05 | Cl 50% | 0.57 | 0.22 | 0.29 | 0.36 |
| 30 | 5.17 | Cl 82% | 0.84 | 0.75 | 0.70 | 0.76 |
| 31 | 5.31 | Cl 69% | 0.82 | 0.54 | 0.51 | 0.63 |
| 32 | 5.36 | Cl 51% | 1.13 | 0.64 | 0.79 | 0.85 |
| 33 | 5.44 | Cl 64% | 0.62 | 0.89 | 0.62 | 0.71 |
| 34 | 5.58 | Cl 60% | 0.49 | 0.23 | 0.05 | 0.26 |
| 35 | 5.83 | Cl 47% | 0.99 | 0.68 | 0.82 | 0.83 |
| 36 | 5.99 | Cl 64% | 0.65 | 0.58 | 0.70 | 0.64 |
| 37 | 6.26 | Cl 49% | 0.13 | 0.55 | 0.67 | 0.45 |
| 38 | 6.35 | Cl 49% | 0.22 | 0.64 | 0.36 | 0.41 |
| 39 | 6.76 | Cl 66% | 1.23 | 1.50 | 1.26 | 1.33 |
| 40 | 6.91 | Cl 91% | 1.50 | 0.99 | 0.84 | 1.11 |
| 41 | 7.07 | Cl 85% | 1.24 | 0.98 | 1.14 | 1.12 |
| 42 | 7.16 | Cl 90% | 0.86 | 1.12 | 0.91 | 0.96 |
| 43 | 7.28 | Cl 74% | 0.95 | 0.83 | 0.93 | 0.90 |
| 44 | 7.35 | Cl 87% | 1.13 | 1.14 | 0.90 | 1.06 |
| 45 | 7.43 | Cl 83% | 0.88 | 1.08 | 1.16 | 1.04 |
| 46 | 7.44 | Cl 91% | 0.45 | 0.86 | 0.98 | 0.76 |
| 47 | 7.53 | Cl 91% | 0.77 | 0.92 | 0.91 | 0.87 |
| 48 | 7.62 | Cl 78% | 0.78 | 0.64 | 0.66 | 0.69 |
| 49 | 7.76 | Cl 90% | 0.93 | 0.58 | 0.56 | 0.69 |
| 50 | 7.81 | Cl 84% | 1.32 | 0.71 | 0.70 | 0.91 |
| 51 | 8.01 | Cl 86% | 1.38 | 0.75 | 0.90 | 1.01 |
| 52 | 8.07 | Cl 84% | 1.71 | 0.59 | 0.60 | 0.96 |
| 53 | 8.20 | Cl 86% | 0.80 | 0.80 | 0.81 | 0.80 |
| 54 | 8.34 | Cl 91% | 1.04 | 0.68 | 0.71 | 0.81 |
| 55 | 8.44 | O 55% | 0.39 | 0.44 | 0.43 | 0.42 |
| 56 | 8.53 | Cl 56% | 0.81 | 0.76 | 0.69 | 0.75 |
| 57 | 8.78 | Cl 53% | 1.58 | 0.53 | 0.77 | 0.96 |
| 58 | 8.96 | Cl 82% | 0.64 | 0.43 | 0.56 | 0.54 |
| 59 | 9.00 | Cl 73% | 0.63 | 0.51 | 0.54 | 0.56 |
| 60 | 9.10 | Cl 80% | 0.72 | 0.56 | 0.75 | 0.68 |
| 61 | 9.15 | Cl 50% | 1.28 | 0.41 | 0.59 | 0.76 |
| 62 | 9.23 | Cl 51% | 0.84 | 0.48 | 0.54 | 0.62 |
| 63 | 9.32 | Cl 55% | 0.87 | 0.47 | 0.43 | 0.59 |
| 64 | 9.58 | Cl 57% | 0.82 | 0.50 | 0.50 | 0.61 |
| 65 | 9.85 | Cr 54% | 0.97 | 0.47 | 0.42 | 0.62 |
| 66 | 9.96 | Cr 51% | 0.79 | 0.46 | 0.48 | 0.57 |
| 67 | 10.15 | Cr 58% | 0.88 | 0.40 | 0.37 | 0.55 |
| 68 | 10.30 | Cr 54% | 0.75 | 0.56 | 0.77 | 0.70 |
| 69 | 10.67 | Cr 59% | 0.82 | 0.34 | 0.38 | 0.51 |
| 70 | 10.71 | Cr 60% | 0.75 | 0.42 | 0.45 | 0.54 |
| 71 | 10.84 | Cr 57% | 0.56 | 0.47 | 0.67 | 0.57 |
| 72 | 11.10 | Cr 63% | 0.48 | 0.36 | 0.57 | 0.47 |
| 73 | 11.37 | Cr 63% | 0.54 | 0.40 | 0.57 | 0.50 |
| 74 | 11.44 | Cr 62% | 0.43 | 0.27 | 0.39 | 0.36 |
| 75 | 17.82 | O 79% | 0.42 | 0.65 | 0.56 | 0.54 |
| 76 | 18.23 | O 79% | 0.54 | 0.54 | 0.71 | 0.60 |
| 77 | 19.01 | O 84% | 0.33 | 0.45 | 0.57 | 0.45 |
| 78 | 19.52 | O 83% | 0.33 | 0.47 | 0.45 | 0.42 |

Over the whole mesh, with the branches numbered by frequency at each wave vector:

| Branch | Range (THz) | Mean γ | Its standard deviation | Heat capacity at 300 K (k) | Mostly |
| --- | --- | --- | --- | --- | --- |
| 1 | 0.12 to 1.66 | 1.48 | 0.75 | 0.997 | Cl 64% |
| 2 | 0.29 to 1.84 | 1.28 | 0.52 | 0.996 | Cl 63% |
| 3 | 0.43 to 2.09 | 1.29 | 0.55 | 0.995 | Cl 63% |
| 4 | 1.11 to 2.16 | 1.23 | 0.50 | 0.993 | Cl 63% |
| 5 | 1.32 to 2.33 | 1.13 | 0.55 | 0.992 | Cl 64% |
| 6 | 1.57 to 2.50 | 1.10 | 0.53 | 0.991 | Cl 66% |
| 7 | 1.79 to 2.75 | 1.08 | 0.22 | 0.988 | Cl 64% |
| 8 | 2.18 to 2.87 | 1.18 | 0.23 | 0.986 | Cl 59% |
| 9 | 2.35 to 2.96 | 1.22 | 0.33 | 0.984 | Cl 56% |
| 10 | 2.74 to 3.08 | 1.58 | 0.46 | 0.982 | Cl 51% |
| 11 | 2.90 to 3.22 | 1.39 | 0.36 | 0.980 | Cl 60% |
| 12 | 3.05 to 3.30 | 1.39 | 0.25 | 0.979 | Cl 60% |
| 13 | 3.17 to 3.42 | 1.19 | 0.20 | 0.977 | Cl 68% |
| 14 | 3.25 to 3.50 | 1.24 | 0.20 | 0.976 | Cl 69% |
| 15 | 3.34 to 3.61 | 1.27 | 0.19 | 0.975 | Cl 68% |
| 16 | 3.43 to 3.67 | 1.32 | 0.18 | 0.973 | Cl 67% |
| 17 | 3.54 to 3.78 | 1.30 | 0.14 | 0.972 | Cl 69% |
| 18 | 3.61 to 3.95 | 1.26 | 0.18 | 0.970 | Cl 69% |
| 19 | 3.68 to 4.02 | 1.15 | 0.19 | 0.968 | Cl 70% |
| 20 | 3.77 to 4.11 | 1.09 | 0.20 | 0.967 | Cl 71% |
| 21 | 3.98 to 4.20 | 1.10 | 0.19 | 0.965 | Cl 75% |
| 22 | 4.05 to 4.30 | 0.98 | 0.15 | 0.963 | Cl 78% |
| 23 | 4.17 to 4.36 | 1.05 | 0.24 | 0.962 | Cl 78% |
| 24 | 4.23 to 4.48 | 1.07 | 0.18 | 0.961 | Cl 75% |
| 25 | 4.32 to 4.66 | 1.02 | 0.20 | 0.959 | Cl 72% |
| 26 | 4.43 to 4.74 | 1.11 | 0.22 | 0.957 | Cl 69% |
| 27 | 4.52 to 4.83 | 1.02 | 0.16 | 0.955 | Cl 70% |
| 28 | 4.58 to 4.93 | 1.05 | 0.17 | 0.953 | Cl 70% |
| 29 | 4.70 to 5.11 | 1.02 | 0.21 | 0.950 | Cl 69% |
| 30 | 4.78 to 5.29 | 0.86 | 0.25 | 0.947 | Cl 68% |
| 31 | 4.87 to 5.39 | 0.79 | 0.23 | 0.944 | Cl 67% |
| 32 | 5.05 to 5.51 | 0.73 | 0.18 | 0.942 | Cl 65% |
| 33 | 5.25 to 5.61 | 0.71 | 0.12 | 0.939 | Cl 63% |
| 34 | 5.48 to 5.78 | 0.64 | 0.19 | 0.935 | Cl 62% |
| 35 | 5.69 to 6.00 | 0.75 | 0.16 | 0.931 | Cl 51% |
| 36 | 5.83 to 6.22 | 0.60 | 0.13 | 0.926 | Cl 54% |
| 37 | 6.08 to 6.36 | 0.62 | 0.12 | 0.922 | Cl 47% |
| 38 | 6.23 to 6.45 | 0.64 | 0.10 | 0.919 | Cl 46% |
| 39 | 6.54 to 6.81 | 1.21 | 0.14 | 0.909 | Cl 77% |
| 40 | 6.72 to 6.97 | 1.10 | 0.11 | 0.905 | Cl 83% |
| 41 | 6.92 to 7.08 | 1.20 | 0.06 | 0.902 | Cl 84% |
| 42 | 7.13 to 7.22 | 0.92 | 0.08 | 0.897 | Cl 89% |
| 43 | 7.23 to 7.30 | 0.83 | 0.06 | 0.895 | Cl 87% |
| 44 | 7.28 to 7.38 | 0.90 | 0.05 | 0.893 | Cl 86% |
| 45 | 7.36 to 7.48 | 0.78 | 0.04 | 0.890 | Cl 91% |
| 46 | 7.44 to 7.62 | 0.80 | 0.05 | 0.887 | Cl 82% |
| 47 | 7.54 to 7.66 | 0.83 | 0.08 | 0.885 | Cl 84% |
| 48 | 7.59 to 7.73 | 0.80 | 0.07 | 0.884 | Cl 79% |
| 49 | 7.71 to 7.81 | 0.78 | 0.06 | 0.881 | Cl 83% |
| 50 | 7.75 to 7.89 | 0.79 | 0.05 | 0.879 | Cl 85% |
| 51 | 7.88 to 8.01 | 0.82 | 0.09 | 0.876 | Cl 85% |
| 52 | 8.04 to 8.15 | 0.85 | 0.10 | 0.871 | Cl 88% |
| 53 | 8.15 to 8.28 | 0.83 | 0.04 | 0.868 | Cl 86% |
| 54 | 8.31 to 8.44 | 0.83 | 0.03 | 0.863 | Cl 87% |
| 55 | 8.44 to 8.53 | 0.56 | 0.04 | 0.860 | Cl 56% |
| 56 | 8.48 to 8.59 | 0.60 | 0.05 | 0.858 | Cl 58% |
| 57 | 8.76 to 8.81 | 0.89 | 0.05 | 0.850 | Cl 56% |
| 58 | 8.92 to 8.96 | 0.54 | 0.02 | 0.846 | Cl 89% |
| 59 | 8.99 to 9.11 | 0.61 | 0.02 | 0.842 | Cl 75% |
| 60 | 9.08 to 9.17 | 0.66 | 0.03 | 0.840 | Cl 64% |
| 61 | 9.13 to 9.24 | 0.64 | 0.04 | 0.837 | Cl 53% |
| 62 | 9.23 to 9.50 | 0.72 | 0.06 | 0.832 | Cl 48% |
| 63 | 9.31 to 9.65 | 0.69 | 0.05 | 0.828 | Cl 48% |
| 64 | 9.57 to 9.75 | 0.66 | 0.06 | 0.823 | Cl 49% |
| 65 | 9.85 to 10.03 | 0.64 | 0.04 | 0.814 | Cr 51% |
| 66 | 9.95 to 10.16 | 0.60 | 0.05 | 0.811 | Cr 52% |
| 67 | 10.13 to 10.38 | 0.61 | 0.06 | 0.804 | Cr 55% |
| 68 | 10.30 to 10.58 | 0.57 | 0.05 | 0.797 | Cr 58% |
| 69 | 10.43 to 10.71 | 0.53 | 0.02 | 0.791 | Cr 59% |
| 70 | 10.53 to 10.94 | 0.52 | 0.02 | 0.786 | Cr 59% |
| 71 | 10.83 to 11.08 | 0.54 | 0.03 | 0.779 | Cr 59% |
| 72 | 11.02 to 11.33 | 0.51 | 0.05 | 0.772 | Cr 62% |
| 73 | 11.20 to 11.50 | 0.43 | 0.04 | 0.766 | Cr 63% |
| 74 | 11.41 to 11.97 | 0.42 | 0.04 | 0.757 | Cr 62% |
| 75 | 17.75 to 17.84 | 0.54 | 0.00 | 0.530 | O 79% |
| 76 | 18.21 to 18.33 | 0.60 | 0.00 | 0.513 | O 79% |
| 77 | 18.97 to 19.13 | 0.45 | 0.00 | 0.486 | O 84% |
| 78 | 19.23 to 19.77 | 0.44 | 0.01 | 0.472 | O 83% |

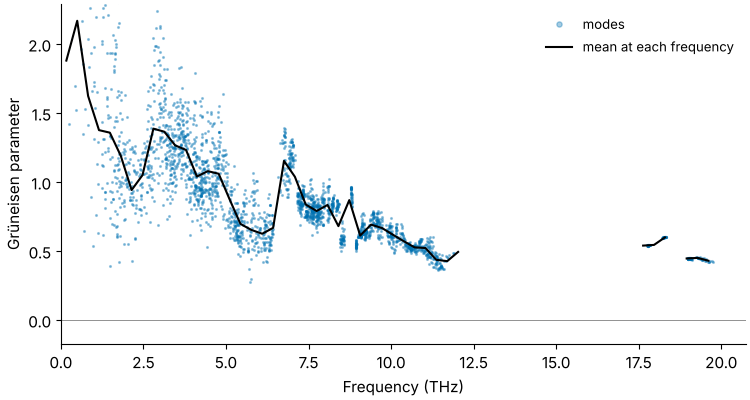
The volume Grüneisen parameters of 2,500 modes of ordering F2-1 picked at random from the mesh, of which 14 lie outside the plot. A positive one softens as the crystal swells. Modes with a negative one hold 0.0% of the heat capacity at 300 K.

#### Expansion to first order

Warming at a fixed cell builds up a thermal pressure, positive in compression, whose slope with temperature is Σ c·γᵢ/V over the modes, where c is a mode's heat capacity. Letting the cell yield turns that into α = S·Σ c·γ/V. At 300 K, Cv = 2.6596 k per atom and V = 20.629 Å³ per atom, so Cv/V = 1.7800 MPa/K.

| Direction | γ, weighted by heat capacity | Thermal pressure's slope (MPa/K) | α (10⁻⁶/K) |
| --- | --- | --- | --- |
| xx | 0.970 | 1.727 | 12.07 |
| yy | 0.898 | 1.598 | 29.92 |
| zz | 0.870 | 1.549 | 24.43 |
| yz | 0.039 | 0.069 | −40.96 |
| xz | −0.036 | −0.064 | −62.02 |
| xy | 0.018 | 0.033 | 72.57 |

The first three add up to a volume coefficient of 66.4×10⁻⁶/K, and the shears are engineering strains. The tensor's principal values are −21.0, 6.5, 80.9×10⁻⁶/K. Zero-point motion alone swells the static cell by 0.86% in volume. The heat capacity at constant pressure adds T·V·α·C·α, which is 0.0493 k per atom at 300 K.

| T (K) | γ = αBV/Cv | α along a (10⁻⁶/K) | along b | along c | α volume | Volume over the static one (%) | Cp (J/(K mol of atoms)) |
| --- | --- | --- | --- | --- | --- | --- | --- |
| 30 | 1.701 | 1.32 | 9.74 | 2.57 | 11.42 | 0.876 | 2.017 |
| 40 | 1.552 | 2.67 | 17.04 | 4.35 | 17.98 | 0.891 | 3.483 |
| 50 | 1.439 | 4.05 | 23.65 | 5.99 | 24.22 | 0.912 | 5.065 |
| 75 | 1.239 | 7.15 | 35.23 | 9.29 | 36.90 | 0.989 | 8.980 |
| 100 | 1.119 | 9.58 | 41.74 | 11.66 | 45.80 | 1.093 | 12.356 |
| 125 | 1.047 | 11.38 | 45.56 | 13.36 | 51.96 | 1.216 | 15.013 |
| 150 | 1.001 | 12.69 | 47.92 | 14.58 | 56.28 | 1.351 | 17.038 |
| 200 | 0.948 | 14.36 | 50.47 | 16.13 | 61.63 | 1.648 | 19.769 |
| 250 | 0.919 | 15.29 | 51.70 | 17.03 | 64.62 | 1.964 | 21.437 |
| 300 | 0.902 | 15.86 | 52.36 | 17.59 | 66.42 | 2.292 | 22.523 |
| 350 | 0.891 | 16.22 | 52.74 | 17.95 | 67.59 | 2.627 | 23.272 |
| 400 | 0.884 | 16.46 | 52.99 | 18.21 | 68.39 | 2.967 | 23.817 |

Under 30 K the mesh is too coarse for the few modes that count. By 450 K the strain from warming has passed 1.7% in the mean or 3% in one direction, and a theory of first order gives no value.

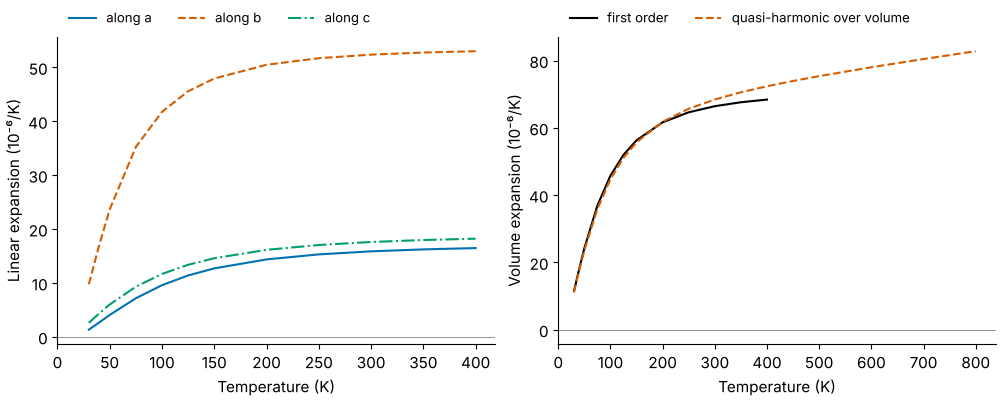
The coefficients of thermal expansion of ordering F2-1, along the conventional cell's axes to first order (left) and of its volume (right). The first-order curves end before the strain from warming passes 1.7% in the mean or 3% in one direction. The quasi-harmonic curve ends where its least free energy leaves the volumes in the fit, or at 1,000 K.

#### The quasi-harmonic approximation over volume

At each of these volumes the cell's shape and the atoms were relaxed in the static potential, and the phonons were calculated again. Energies are in meV per atom, the static one being measured from the static minimum.

| Change (%) | Volume (Å³/atom) | Static energy | Static pressure (GPa) | Lowest mode (THz) | Mean (THz) | Phonons' free energy at 0 K | 300 K | 600 K | 900 K | In the fit |
| --- | --- | --- | --- | --- | --- | --- | --- | --- | --- | --- |
| −3.5 | 19.907 | 2.17 | 1.016 | 0.14 | 7.087 | 43.96 | 2.49 | −110.35 | −262.10 | yes |
| −2.0 | 20.217 | 0.67 | 0.541 | 0.13 | 7.014 | 43.51 | 1.40 | −112.41 | −265.15 | yes |
| −1.0 | 20.423 | 0.16 | 0.256 | 0.12 | 6.967 | 43.22 | 0.66 | −113.80 | −267.21 | yes |
| 0.0 | 20.629 | 0.00 | 0.000 | 0.12 | 6.922 | 42.94 | −0.06 | −115.17 | −269.24 | yes |
| 1.0 | 20.836 | 0.15 | −0.234 | 0.11 | 6.881 | 42.69 | −0.71 | −116.41 | −271.08 | yes |
| 2.0 | 21.042 | 0.59 | −0.448 | 0.10 | 6.841 | 42.44 | −1.38 | −117.68 | −272.97 | yes |
| 3.5 | 21.351 | 1.74 | −0.730 | 0.09 | 6.785 | 42.09 | −2.34 | −119.49 | −275.66 | yes |
| 5.0 | 21.661 | 3.39 | −0.971 | 0.08 | 6.735 | 41.78 | −3.26 | −121.25 | −278.28 | yes |
| 7.0 | 22.073 | 6.24 | −1.231 | 0.07 | 6.675 | 41.41 | −4.44 | −123.53 | −281.67 | yes |
| 9.5 | 22.589 | 10.57 | −1.431 | 0.19i | 6.621 | 41.07 | −5.68 | −125.92 | −285.21 | no |

Modes that are imaginary or under 0.1 THz are left out of the sums, and take their entropy with them. So the fit uses the longest run of volumes round the static one in which a real lowest mode keeps a third of its frequency, the share that is left out changes by under 0.05%, the cell relaxed, and the results lie on smooth curves.

The static energy is fitted by a third-order Birch–Murnaghan curve, which gives the calculated pressures within 0.01 GPa, and the phonons' free energy by a parabola, which misses it at 300 K by at most 0.025 meV per atom. Their sum F is least at the equilibrium volume. There B = V·∂²F/∂V², α = (∂s/∂V)/B with s the entropy, and Cp = Cv + T·V·B·α².

| T (K) | Volume (Å³/atom) | B (GPa) | α volume (10⁻⁶/K) | The same to first order | Cp (J/(K mol of atoms)) |
| --- | --- | --- | --- | --- | --- |
| 0 | 20.8024 | 23.9 | 0.0 | 0.0 | 0.000 |
| 50 | 20.8116 | 23.8 | 23.6 | 24.2 | 5.137 |
| 75 | 20.8273 | 23.6 | 35.9 | 36.9 | 9.060 |
| 100 | 20.8485 | 23.4 | 44.8 | 45.8 | 12.435 |
| 125 | 20.8739 | 23.2 | 51.1 | 52.0 | 15.086 |
| 150 | 20.9015 | 22.9 | 55.7 | 56.3 | 17.104 |
| 200 | 20.9633 | 22.5 | 61.8 | 61.6 | 19.819 |
| 250 | 21.0304 | 22.0 | 65.7 | 64.6 | 21.475 |
| 300 | 21.1014 | 21.5 | 68.4 | 66.4 | 22.551 |
| 350 | 21.1745 | 21.0 | 70.6 | 67.6 | 23.293 |
| 400 | 21.2503 | 20.6 | 72.3 | 68.4 | 23.832 |
| 450 | 21.3282 | 20.1 | 73.9 | none | 24.242 |
| 500 | 21.4079 | 19.6 | 75.4 | none | 24.567 |
| 600 | 21.5730 | 18.7 | 78.0 | none | 25.061 |
| 700 | 21.7447 | 17.8 | 80.4 | none | 25.432 |
| 800 | 21.9228 | 17.0 | 82.8 | none | 25.735 |

By 900 K the least free energy has left the volumes in the fit, and no value is given.

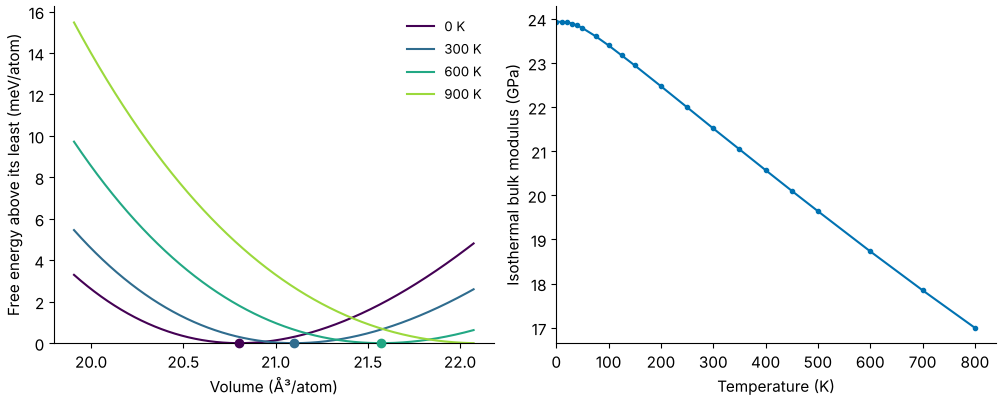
The fitted quasi-harmonic free energy of ordering F2-1 against volume, each curve measured from its own lowest value, with a dot on each minimum that lies inside the range (left). The bulk modulus is the curvature at the minimum (right).

#### Error bars

The first-order calculation was repeated with a supercell of 156 atoms, a mesh of 10×6×4 and strains of ±1.0%. Its lowest mode is 0.18 THz. At 300 K the two runs give the following.

| Run | α along a (10⁻⁶/K) | along b | along c | α volume | γ = αBV/Cv | Static B (GPa) | Cp (J/(K mol of atoms)) | Entropy (J/(K mol of atoms)) |
| --- | --- | --- | --- | --- | --- | --- | --- | --- |
| Main | 15.86 | 52.36 | 17.59 | 66.42 | 0.90 | 24.17 | 22.52 | 28.13 |
| Repeated | 14.65 | 39.96 | 19.43 | 63.95 | 0.88 | 24.39 | 22.49 | 28.14 |

The fit over volume was repeated without an outer volume.

| Fit | B (GPa) | α volume (10⁻⁶/K) |
| --- | --- | --- |
| All volumes | 21.51 | 68.42 |
| Without the smallest | 21.53 | 68.40 |
| Without the largest | 21.67 | 67.62 |

The potential was tested against r²SCAN+rVV10 (with parallel spins, and U = 2.20 eV on Cr, from the calculation of U) in a cell of 26 atoms of ordering F2-1, at rest and with every atom moved at random by about 0.06 Å along each axis, one way and then the opposite way. The part of the forces that changes sign is harmonic, and the part that keeps its sign is anharmonic.

| Part | DFT's rms force (eV/Å) | The potential's over DFT's, by least squares | Rms miss |
| --- | --- | --- | --- |
| Harmonic | 0.7337 | 0.93 | 8% |
| Anharmonic | 0.1636 | 0.97 | 7% |

Scaling each set of constants to match DFT gives a further row. The expansion goes as the cubic constants over the square of the harmonic ones, γ as their plain ratio, B as the harmonic ones, and the entropy as −1.5R times their logarithm.

| Value | Source | Arithmetic | Change |
| --- | --- | --- | --- |
| Volume expansion, first order (10⁻⁶/K) | supercell, mesh and strain | 63.95 − 66.42 | −2.47 |
| Volume expansion, first order (10⁻⁶/K) | the two theories | 68.42 − 66.42 | 2.00 |
| Volume expansion, first order (10⁻⁶/K) | the potential against DFT | 66.42 × (0.93²/0.97 − 1) | −7.20 |
| Volume expansion, quasi-harmonic over volume (10⁻⁶/K) | the two theories | 66.42 − 68.42 | −2.00 |
| Volume expansion, quasi-harmonic over volume (10⁻⁶/K) | the fit's range | 67.62 − 68.42 | −0.80 |
| Volume expansion, quasi-harmonic over volume (10⁻⁶/K) | the potential against DFT | 68.42 × (0.93²/0.97 − 1) | −7.41 |
| Grüneisen parameter, αBV/Cv | supercell, mesh and strain | 0.88 − 0.90 | −0.02 |
| Grüneisen parameter, αBV/Cv | the two theories | 2.00 × 0.0136, which is BV/Cv in 10⁶ K | 0.03 |
| Grüneisen parameter, αBV/Cv | the potential against DFT | 0.90 × (0.93/0.97 − 1) | −0.04 |
| Cp (J/(K mol of atoms)) | supercell, mesh and strain | 22.49 − 22.52 | −0.03 |
| Cp (J/(K mol of atoms)) | the expansion's bar | 2 × 7.87/108.47 × 0.41, which is Cp − Cv; 108.47 is the sum of the principal expansions without their signs | 0.06 |
| Vibrational entropy (J/(K mol of atoms)) | supercell, mesh and strain | 28.14 − 28.13 | 0.01 |
| Vibrational entropy (J/(K mol of atoms)) | the potential against DFT | 1.5R × ln 0.93 | −0.91 |
| Static bulk modulus (GPa) | supercell, mesh and strain | 24.39 − 24.17 | 0.22 |
| Static bulk modulus (GPa) | the potential against DFT | 24.17 × (1/0.93 − 1) | 1.82 |
| Bulk modulus, quasi-harmonic over volume (GPa) | the fit's range | 21.67 − 21.51 | 0.16 |
| Bulk modulus, quasi-harmonic over volume (GPa) | the potential against DFT | 21.51 × (1/0.93 − 1) | 1.62 |

A value's bar is the root of the sum of the squares of its changes, and at least one in the last place that is printed.

### The polymorph's values

| At 300 K | Value | Error bar | The bar covers |
| --- | --- | --- | --- |
| Volume expansion, first order (10⁻⁶/K) | 66.4 | ±7.9 | supercell, mesh and strain; the two theories; the potential against DFT |
| Volume expansion, quasi-harmonic over volume (10⁻⁶/K) | 68.4 | ±7.7 | the two theories; the fit's range; the potential against DFT |
| Grüneisen parameter, αBV/Cv | 0.90 | ±0.05 | supercell, mesh and strain; the two theories; the potential against DFT |
| Cp (J/(K mol of atoms)) | 22.52 | ±0.07 | supercell, mesh and strain; the expansion's bar |
| Vibrational entropy (J/(K mol of atoms)) | 28.13 | ±0.91 | supercell, mesh and strain; the potential against DFT |
| Static bulk modulus (GPa) | 24.2 | ±1.8 | supercell, mesh and strain; the potential against DFT |
| Bulk modulus, quasi-harmonic over volume (GPa) | 21.5 | ±1.6 | the fit's range; the potential against DFT |
| Cp (J/(g K)) | 0.612 | ±0.002 | supercell, mesh and strain; the expansion's bar |
| Debye temperature of the hot limit, from the mean square frequency (K) | 492 | not calculated | nothing |

The linear expansion of ordering F2-1 at 300 K, to first order and in 10⁻⁶/K, is:

| Run | Along a | Along b | Along c | Least principal value | Middle | Greatest |
| --- | --- | --- | --- | --- | --- | --- |
| Main | 15.9 | 52.4 | 17.6 | −21.0 | 6.5 | 80.9 |
| Repeated with other settings | 14.6 | 40.0 | 19.4 | −5.8 | 8.3 | 61.4 |

As a test, six supercells were drawn from the harmonic phonons' own distribution of displacements, with zero-point motion. This is the rms force that the harmonic constants miss in them, as a share of the whole, at the first of 100, 300 and 600 K where it passes 40%. A large share need not shift an element's mean frequency much.

| T (K) | All atoms of ordering F2-1 | O | Na | Cl | Cr |
| --- | --- | --- | --- | --- | --- |
| 300 | 22% | 20% | 41% | 22% | 20% |

Ordering F2-5's thermal expansion couldn't be calculated. To first order, warming to 300 K would strain it by 0.5% in the mean and 3.2% along one direction, and that theory is used only up to 1.7% and 3%. No bar covers anharmonicity beyond the quasi-harmonic level or the functional's error. The test against DFT enters only as overall ratios of the forces in a fixed cell, and strains nothing, so the potential's error can be far over these bars, most of all in the bulk modulus. The potential has no spins, so magnetic order, its heat capacity and its coupling to the lattice are left out. For Na in ordering F2-1 41% of the rms force isn't harmonic at 300 K, so that element's motion is rough from there. No separate long-range electric term is added to the phonons, so the splitting of longitudinal from transverse optical modes is missing at Γ and rough near it. Values above room temperature assume that the phase survives.

## Thermal conductivity of the lattice of polymorph F2

The phonons here are calculated in the learned interatomic potential that was used for the structure search.

Phonons carry heat in two ways. Each mode travels as a particle until it is scattered, which gives κ = Σ c·v·v·τ/V from its heat capacity c, group velocity v and lifetime τ. Where branches lie closer together than their widths, heat also passes between them like a wave. That second part, the coherence, comes from the terms of the Green–Kubo formula that join two different branches at one wave vector, each weighted by a Lorentzian of their difference in frequency with the sum of their widths. It is negligible in simple crystals, but its share grows with temperature, and it can dominate in large or soft cells. Both need the modes' widths, and so the cubic part of the energy.

Polymorph F2 is an ensemble of orderings. The values are for ordering F2-1 (P1, 26 atoms) and ordering F2-5 (P-1, 52 atoms), which stand for 85% and 15% of its weight at 300 K, each for itself and for any uncalculated orderings that are assigned to it. Its values are their averages with those weights, scaled to add up to one, at every temperature, and a spread is their weighted standard deviation. Each is a periodic ordering, so disorder within a crystal isn't included.

### Ordering F2-1

The structure (26 atoms in the primitive cell) is at rest in the potential, and its harmonic constants come from a supercell of 312 atoms.

#### How anharmonic it is

Six supercells were drawn at each temperature from the harmonic phonons' own distribution of displacements, with zero-point motion and without modes under 0.3 THz. The measure is the rms of the force that the harmonic constants miss, over the rms of the whole force. Perturbation theory is taken here to be rough where that passes 0.4.

| T (K) | All atoms | O | Na | Cl | Cr |
| --- | --- | --- | --- | --- | --- |
| 100 | 0.161 | 0.151 | 0.279 | 0.165 | 0.155 |
| 300 | 0.216 | 0.200 | 0.408 | 0.218 | 0.202 |
| 600 | 0.292 | 0.252 | 0.511 | 0.292 | 0.285 |

#### Third-order force constants

Each atom of the primitive cell was moved by ±0.03 Å along each axis, together with each atom within 6.22 Å of it, in a supercell of 130 atoms. That took 49,104 supercells. From the force F on a third atom, Φ = −[F(+,+) − F(+,−) − F(−,+) + F(−,−)]/(4h²), where h is the step. The constants were kept for the 36,734 ordered sets of three atoms, the first in the primitive cell, that all lie within that range of one another. They should not depend on the order of the three, and averaging over the orders changed them by 1.21%. They should also sum to zero over any one atom, since moving the whole crystal costs nothing. The cut-off breaks that rule slightly, and restoring it changed them by 0.59%.

#### Widths

A mode decays into two others, or merges with one, at a rate given by the golden rule, and its width is that rate over 2π. The sum runs over a mesh of 216 wave vectors, of which 110 are distinct, with tetrahedra for the conservation of energy. Natural isotopes add a width that doesn't depend on temperature. Widths here are full widths in THz, and a lifetime is τ = 1/(2π × width). These are the optical modes at Γ. The rule fails for a mode that is wider than its frequency, and overstates the isotopes' width in a flat branch. No separate long-range electric term is added to the phonons, so the splitting of longitudinal from transverse optical modes is missing at Γ and rough near it.

| Mode | THz | Width at 100 K | 300 K | 600 K | From isotopes | Lifetime at 300 K (ps) |
| --- | --- | --- | --- | --- | --- | --- |
| 4 | 1.54 | 0.0095 | 0.0352 | 0.0723 | 0.0002 | 4.50 |
| 5 | 1.61 | 0.0082 | 0.0309 | 0.0634 | 0.0002 | 5.12 |
| 6 | 1.75 | 0.0062 | 0.0242 | 0.0499 | 0.0002 | 6.54 |
| 7 | 1.81 | 0.0091 | 0.0352 | 0.0724 | 0.0002 | 4.50 |
| 8 | 2.73 | 0.0310 | 0.1169 | 0.2402 | 0.0006 | 1.35 |
| 9 | 2.84 | 0.0355 | 0.1318 | 0.2698 | 0.0002 | 1.21 |
| 10 | 2.96 | 0.0317 | 0.1181 | 0.2421 | 0.0010 | 1.34 |
| 11 | 3.09 | 0.0294 | 0.1070 | 0.2189 | 0.0008 | 1.48 |
| 12 | 3.27 | 0.0180 | 0.0687 | 0.1414 | 0.0010 | 2.28 |
| 13 | 3.35 | 0.0142 | 0.0538 | 0.1108 | 0.0026 | 2.82 |
| 14 | 3.43 | 0.0131 | 0.0508 | 0.1049 | 0.0054 | 2.83 |
| 15 | 3.50 | 0.0123 | 0.0478 | 0.0986 | 0.0031 | 3.13 |
| 16 | 3.51 | 0.0176 | 0.0670 | 0.1381 | 0.0025 | 2.29 |
| 17 | 3.69 | 0.0372 | 0.1345 | 0.2754 | 0.0028 | 1.16 |
| 18 | 3.78 | 0.0226 | 0.0817 | 0.1673 | 0.0044 | 1.85 |
| 19 | 3.87 | 0.0270 | 0.1003 | 0.2060 | 0.0032 | 1.54 |
| 20 | 3.90 | 0.0344 | 0.1294 | 0.2659 | 0.0026 | 1.21 |
| 21 | 3.98 | 0.0283 | 0.1017 | 0.2081 | 0.0020 | 1.54 |
| 22 | 4.12 | 0.0180 | 0.0657 | 0.1348 | 0.0061 | 2.22 |
| 23 | 4.30 | 0.0573 | 0.1905 | 0.3865 | 0.0062 | 0.809 |
| 24 | 4.41 | 0.0470 | 0.1607 | 0.3270 | 0.0048 | 0.962 |
| 25 | 4.61 | 0.0230 | 0.0798 | 0.1628 | 0.0036 | 1.91 |
| 26 | 4.64 | 0.0538 | 0.1798 | 0.3650 | 0.0039 | 0.867 |
| 27 | 4.78 | 0.0215 | 0.0731 | 0.1486 | 0.0037 | 2.07 |
| 28 | 4.83 | 0.0311 | 0.1036 | 0.2102 | 0.0052 | 1.46 |
| 29 | 5.05 | 0.0129 | 0.0420 | 0.0850 | 0.0015 | 3.66 |
| 30 | 5.17 | 0.0175 | 0.0578 | 0.1172 | 0.0056 | 2.51 |
| 31 | 5.31 | 0.0212 | 0.0671 | 0.1356 | 0.0045 | 2.22 |
| 32 | 5.36 | 0.0413 | 0.1272 | 0.2562 | 0.0021 | 1.23 |
| 33 | 5.44 | 0.0277 | 0.0862 | 0.1736 | 0.0013 | 1.82 |
| 34 | 5.58 | 0.0190 | 0.0616 | 0.1247 | 0.0023 | 2.49 |
| 35 | 5.83 | 0.0891 | 0.2523 | 0.5028 | 0.0026 | 0.624 |
| 36 | 5.99 | 0.0475 | 0.1397 | 0.2798 | 0.0028 | 1.12 |
| 37 | 6.26 | 0.0563 | 0.1572 | 0.3131 | 0.0017 | 1.00 |
| 38 | 6.35 | 0.0465 | 0.1299 | 0.2585 | 0.0054 | 1.18 |
| 39 | 6.76 | 0.0787 | 0.2232 | 0.4454 | 0.0390 | 0.607 |
| 40 | 6.91 | 0.0387 | 0.1254 | 0.2541 | 0.0445 | 0.937 |
| 41 | 7.07 | 0.0501 | 0.1454 | 0.2909 | 0.0005 | 1.09 |
| 42 | 7.16 | 0.0427 | 0.1258 | 0.2525 | 0.0237 | 1.06 |
| 43 | 7.28 | 0.0337 | 0.0998 | 0.2008 | 0.0150 | 1.39 |
| 44 | 7.35 | 0.0546 | 0.1516 | 0.3017 | 0.0141 | 0.960 |
| 45 | 7.43 | 0.0297 | 0.0904 | 0.1829 | 0.0173 | 1.48 |
| 46 | 7.44 | 0.0338 | 0.0995 | 0.2008 | 0.0702 | 0.938 |
| 47 | 7.53 | 0.0280 | 0.0844 | 0.1703 | 0.0105 | 1.68 |
| 48 | 7.62 | 0.0491 | 0.1330 | 0.2645 | 0.0335 | 0.956 |
| 49 | 7.76 | 0.0349 | 0.0961 | 0.1916 | 0.0325 | 1.24 |
| 50 | 7.81 | 0.0359 | 0.1038 | 0.2099 | 0.0158 | 1.33 |
| 51 | 8.01 | 0.0784 | 0.2022 | 0.3986 | 0.0000 | 0.787 |
| 52 | 8.07 | 0.0660 | 0.1754 | 0.3495 | 0.0676 | 0.655 |
| 53 | 8.20 | 0.0589 | 0.1519 | 0.3002 | 0.0387 | 0.835 |
| 54 | 8.34 | 0.0555 | 0.1418 | 0.2798 | 0.0191 | 0.989 |
| 55 | 8.44 | 0.0267 | 0.0783 | 0.1601 | 0.0001 | 2.03 |
| 56 | 8.53 | 0.0477 | 0.1366 | 0.2795 | 0.0403 | 0.900 |
| 57 | 8.78 | 0.0223 | 0.0683 | 0.1393 | 0.0776 | 1.09 |
| 58 | 8.96 | 0.0277 | 0.0724 | 0.1429 | 0.0114 | 1.90 |
| 59 | 9.00 | 0.0338 | 0.0876 | 0.1731 | 0.0058 | 1.70 |
| 60 | 9.10 | 0.0365 | 0.0932 | 0.1838 | 0.0392 | 1.20 |
| 61 | 9.15 | 0.0346 | 0.0914 | 0.1827 | 0.0196 | 1.43 |
| 62 | 9.23 | 0.0285 | 0.0811 | 0.1640 | 0.0846 | 0.960 |
| 63 | 9.32 | 0.0377 | 0.1003 | 0.2006 | 0.0068 | 1.49 |
| 64 | 9.58 | 0.0422 | 0.1061 | 0.2091 | 0.0075 | 1.40 |
| 65 | 9.85 | 0.0581 | 0.1531 | 0.3075 | 0.0044 | 1.01 |
| 66 | 9.96 | 0.0299 | 0.0758 | 0.1495 | 0.0116 | 1.82 |
| 67 | 10.15 | 0.0457 | 0.1295 | 0.2651 | 0.0033 | 1.20 |
| 68 | 10.30 | 0.0400 | 0.1043 | 0.2093 | 0.0038 | 1.47 |
| 69 | 10.67 | 0.0454 | 0.1225 | 0.2484 | 0.0038 | 1.26 |
| 70 | 10.71 | 0.0422 | 0.1015 | 0.1995 | 0.0075 | 1.46 |
| 71 | 10.84 | 0.0422 | 0.1004 | 0.1966 | 0.0135 | 1.40 |
| 72 | 11.10 | 0.0429 | 0.0985 | 0.1908 | 0.0119 | 1.44 |
| 73 | 11.37 | 0.0392 | 0.0889 | 0.1718 | 0.0234 | 1.42 |
| 74 | 11.44 | 0.0434 | 0.1009 | 0.1969 | 0.0103 | 1.43 |
| 75 | 17.82 | 0.1298 | 0.2118 | 0.3816 | 0.1668 | 0.420 |
| 76 | 18.23 | 0.1965 | 0.3113 | 0.5564 | 0.1338 | 0.358 |
| 77 | 19.01 | 0.0444 | 0.0713 | 0.1276 | 0.1059 | 0.898 |
| 78 | 19.52 | 0.0743 | 0.1177 | 0.2096 | 0.0248 | 1.12 |

Over the whole mesh at 300 K, with the branches numbered by frequency and the means weighted by heat capacity:

| Branch | Mean THz | Heat capacity (kJ/(m³ K)) | Mean speed (km/s) | Mean width (THz) | Particle conductivity (mW/(m K)) |
| --- | --- | --- | --- | --- | --- |
| 1 | 1.08 | 25.6 | 1.927 | 0.0203 | 381.0 |
| 2 | 1.36 | 25.5 | 1.734 | 0.0228 | 396.5 |
| 3 | 1.57 | 25.5 | 1.580 | 0.0274 | 313.3 |
| 4 | 1.75 | 25.6 | 1.418 | 0.0278 | 158.8 |
| 5 | 1.92 | 25.5 | 1.448 | 0.0321 | 153.7 |
| 6 | 2.10 | 25.5 | 1.385 | 0.0351 | 118.9 |
| 7 | 2.33 | 25.4 | 1.553 | 0.0463 | 115.5 |
| 8 | 2.57 | 25.4 | 1.365 | 0.0664 | 77.4 |
| 9 | 2.72 | 25.3 | 1.050 | 0.0784 | 34.2 |
| 10 | 2.92 | 25.3 | 0.602 | 0.1245 | 8.2 |
| 11 | 3.06 | 25.2 | 0.557 | 0.1026 | 6.3 |
| 12 | 3.18 | 25.2 | 0.487 | 0.1084 | 4.2 |
| 13 | 3.28 | 25.2 | 0.463 | 0.0922 | 4.4 |
| 14 | 3.37 | 25.1 | 0.445 | 0.0896 | 4.1 |
| 15 | 3.46 | 25.1 | 0.413 | 0.0952 | 3.3 |
| 16 | 3.57 | 25.1 | 0.466 | 0.1046 | 3.8 |
| 17 | 3.66 | 25.0 | 0.470 | 0.0999 | 3.9 |
| 18 | 3.77 | 25.0 | 0.549 | 0.1005 | 5.3 |
| 19 | 3.89 | 24.9 | 0.617 | 0.0901 | 9.3 |
| 20 | 4.00 | 24.9 | 0.571 | 0.0834 | 8.7 |
| 21 | 4.08 | 24.8 | 0.420 | 0.0867 | 4.0 |
| 22 | 4.19 | 24.8 | 0.403 | 0.0825 | 3.7 |
| 23 | 4.26 | 24.8 | 0.353 | 0.0956 | 2.4 |
| 24 | 4.35 | 24.7 | 0.393 | 0.1023 | 3.3 |
| 25 | 4.45 | 24.7 | 0.452 | 0.1041 | 3.9 |
| 26 | 4.56 | 24.6 | 0.446 | 0.1137 | 3.1 |
| 27 | 4.66 | 24.6 | 0.475 | 0.1106 | 4.1 |
| 28 | 4.76 | 24.5 | 0.481 | 0.1099 | 4.6 |
| 29 | 4.93 | 24.4 | 0.800 | 0.1084 | 10.6 |
| 30 | 5.09 | 24.4 | 0.885 | 0.0917 | 15.7 |
| 31 | 5.22 | 24.3 | 0.673 | 0.0913 | 10.0 |
| 32 | 5.32 | 24.2 | 0.666 | 0.0936 | 7.7 |
| 33 | 5.47 | 24.2 | 0.593 | 0.1061 | 5.8 |
| 34 | 5.64 | 24.1 | 0.538 | 0.1172 | 4.0 |
| 35 | 5.83 | 24.0 | 0.603 | 0.1680 | 3.8 |
| 36 | 6.01 | 23.8 | 0.598 | 0.1579 | 3.9 |
| 37 | 6.20 | 23.7 | 0.364 | 0.1876 | 1.3 |
| 38 | 6.34 | 23.6 | 0.385 | 0.1894 | 1.4 |
| 39 | 6.71 | 23.4 | 0.386 | 0.2171 | 1.2 |
| 40 | 6.88 | 23.3 | 0.349 | 0.1908 | 1.2 |
| 41 | 7.00 | 23.2 | 0.260 | 0.1812 | 0.6 |
| 42 | 7.18 | 23.1 | 0.140 | 0.1601 | 0.2 |
| 43 | 7.26 | 23.0 | 0.115 | 0.1832 | 0.1 |
| 44 | 7.33 | 23.0 | 0.139 | 0.1534 | 0.2 |
| 45 | 7.43 | 22.9 | 0.179 | 0.1495 | 0.4 |
| 46 | 7.54 | 22.8 | 0.220 | 0.1311 | 0.6 |
| 47 | 7.60 | 22.8 | 0.166 | 0.1368 | 0.3 |
| 48 | 7.66 | 22.7 | 0.211 | 0.1369 | 0.5 |
| 49 | 7.76 | 22.7 | 0.169 | 0.1322 | 0.3 |
| 50 | 7.84 | 22.6 | 0.231 | 0.1539 | 0.5 |
| 51 | 7.94 | 22.5 | 0.225 | 0.1692 | 0.4 |
| 52 | 8.10 | 22.4 | 0.178 | 0.2084 | 0.2 |
| 53 | 8.22 | 22.3 | 0.174 | 0.1981 | 0.2 |
| 54 | 8.37 | 22.2 | 0.181 | 0.1809 | 0.3 |
| 55 | 8.48 | 22.1 | 0.124 | 0.1306 | 0.2 |
| 56 | 8.54 | 22.1 | 0.133 | 0.1462 | 0.2 |
| 57 | 8.79 | 21.9 | 0.079 | 0.1549 | 0.1 |
| 58 | 8.94 | 21.8 | 0.061 | 0.3419 | 0.0 |
| 59 | 9.05 | 21.7 | 0.137 | 0.1397 | 0.2 |
| 60 | 9.13 | 21.6 | 0.112 | 0.1288 | 0.1 |
| 61 | 9.21 | 21.6 | 0.152 | 0.1314 | 0.3 |
| 62 | 9.38 | 21.4 | 0.331 | 0.1408 | 1.2 |
| 63 | 9.49 | 21.3 | 0.395 | 0.1273 | 1.7 |
| 64 | 9.66 | 21.2 | 0.376 | 0.1731 | 1.2 |
| 65 | 9.92 | 21.0 | 0.194 | 0.1561 | 0.3 |
| 66 | 10.02 | 20.9 | 0.243 | 0.1314 | 0.8 |
| 67 | 10.22 | 20.7 | 0.496 | 0.1267 | 2.8 |
| 68 | 10.43 | 20.5 | 0.451 | 0.1108 | 2.6 |
| 69 | 10.59 | 20.4 | 0.421 | 0.1127 | 2.2 |
| 70 | 10.75 | 20.2 | 0.591 | 0.1120 | 3.9 |
| 71 | 10.94 | 20.1 | 0.357 | 0.1153 | 1.6 |
| 72 | 11.16 | 19.9 | 0.476 | 0.1087 | 2.8 |
| 73 | 11.34 | 19.7 | 0.393 | 0.1238 | 1.7 |
| 74 | 11.60 | 19.5 | 0.568 | 0.1255 | 4.2 |
| 75 | 17.79 | 13.6 | 0.111 | 0.3845 | 0.0 |
| 76 | 18.27 | 13.2 | 0.171 | 0.3296 | 0.1 |
| 77 | 19.04 | 12.5 | 0.221 | 0.1658 | 0.2 |
| 78 | 19.45 | 12.2 | 0.540 | 0.1172 | 1.9 |

The heat capacity comes to 1.78 MJ/(m³ K), and the last column to 1.94 W/(m K). The mean mode moves at 0.52 km/s and has a width of 0.12 THz, against a mean spacing between branches of 19.77/78 = 0.25 THz. Weighted by the particle conductivity, the median speed is 2.39 km/s, the median lifetime 7.6 ps and the median mean free path 20 nm.

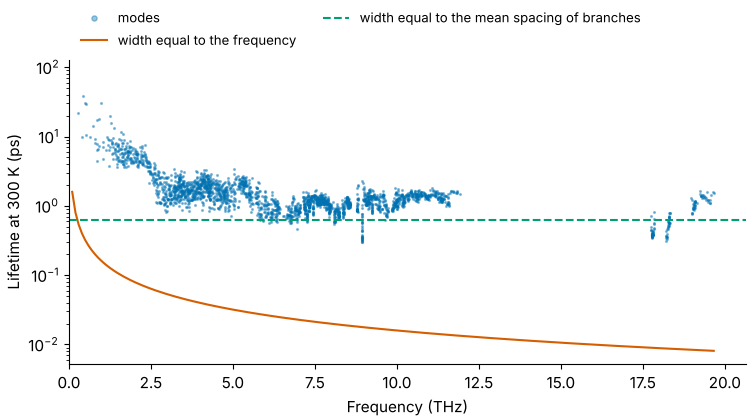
The lifetimes at 300 K of 2,500 modes of ordering F2-1, picked at random from the mesh's distinct wave vectors. Modes below the dashed line overlap their neighbours, as do some above it where branches crowd. Below the solid line a mode would hardly oscillate, and none of those drawn lies there.

#### The conductivity

Conductivities are in W/(m K). x, y and z are the Cartesian axes in which the conventional cell's unit vectors are a = (0.999, 0.030, −0.025), b = (0.355, 0.935, −0.010), c = (0.004, 0.169, 0.986).

| T (K) | xx | yy | zz | yz | xz | xy | Mean as particles | Mean between branches | Mean in total | Width ÷ frequency, capped at 100%, mean by heat capacity |
| --- | --- | --- | --- | --- | --- | --- | --- | --- | --- | --- |
| 50 | 29.307 | 11.949 | 13.694 | 6.362 | −1.273 | −0.163 | 18.289 | 0.027 | 18.317 | 0.2% |
| 100 | 10.818 | 4.605 | 5.294 | 2.625 | −0.413 | −0.018 | 6.788 | 0.117 | 6.906 | 0.6% |
| 150 | 6.659 | 2.935 | 3.371 | 1.698 | −0.241 | −0.003 | 4.130 | 0.192 | 4.322 | 1.0% |
| 200 | 4.911 | 2.224 | 2.558 | 1.300 | −0.171 | 0.001 | 2.988 | 0.243 | 3.231 | 1.3% |
| 300 | 3.340 | 1.579 | 1.823 | 0.939 | −0.110 | 0.002 | 1.941 | 0.306 | 2.247 | 1.9% |
| 400 | 2.606 | 1.275 | 1.478 | 0.767 | −0.082 | 0.001 | 1.444 | 0.342 | 1.786 | 2.5% |
| 500 | 2.177 | 1.097 | 1.276 | 0.665 | −0.065 | 0.000 | 1.151 | 0.365 | 1.517 | 3.1% |
| 600 | 1.896 | 0.980 | 1.142 | 0.597 | −0.055 | −0.001 | 0.958 | 0.382 | 1.339 | 3.7% |
| 750 | 1.617 | 0.864 | 1.009 | 0.526 | −0.044 | −0.001 | 0.766 | 0.398 | 1.163 | 4.6% |
| 900 | 1.432 | 0.786 | 0.920 | 0.477 | −0.038 | −0.002 | 0.638 | 0.409 | 1.046 | 5.5% |

At 300 K the principal values are 0.752, 2.64 and 3.35, and the terms between branches give 14% of the mean. From 300 to 600 K the mean goes as T to the power −0.75, where particles with a classical heat capacity would give −1. The value at 50 K hangs on few modes, and is the least sure.

With the heat capacity C, the mean conductivity gives the diffusivity κ/C, which sets how fast a change of temperature spreads, and the effusivity √(κC), which sets how much heat a surface takes up.

| T (K) | κ (W/(m K)) | C (MJ/(m³ K)) | Diffusivity (mm²/s) | Effusivity (W √s/(m² K)) |
| --- | --- | --- | --- | --- |
| 100 | 6.91 | 0.989 | 6.98 | 2610 |
| 300 | 2.25 | 1.78 | 1.26 | 2000 |
| 600 | 1.34 | 1.94 | 0.689 | 1610 |

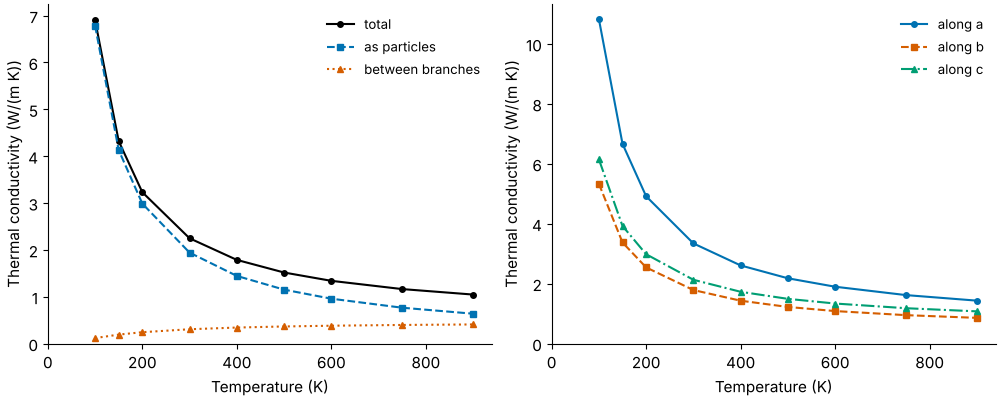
The lattice's thermal conductivity of ordering F2-1, from the first run (on a mesh, with Lorentzian lines), as the mean over directions with its two parts (left), and in total along the conventional cell's axes (right).

#### Which phonons carry it

| Frequency (THz) | Particle conductivity at 300 K (mW/(m K)) |
| --- | --- |
| 0.00 to 0.99 | 588.3 |
| 0.99 to 1.98 | 808.0 |
| 1.98 to 2.97 | 360.9 |
| 2.97 to 3.96 | 48.1 |
| 3.96 to 4.95 | 43.3 |
| 4.95 to 5.94 | 49.5 |
| 5.94 to 6.93 | 8.2 |
| 6.93 to 7.92 | 3.8 |
| 7.92 to 8.90 | 1.5 |
| 8.90 to 9.89 | 4.8 |
| 9.89 to 10.88 | 12.7 |
| 10.88 to 11.87 | 10.0 |
| 11.87 to 12.86 | 0.2 |
| 12.86 to 13.85 | 0.0 |
| 13.85 to 14.84 | 0.0 |
| 14.84 to 15.83 | 0.0 |
| 15.83 to 16.82 | 0.0 |
| 16.82 to 17.81 | 0.0 |
| 17.81 to 18.80 | 0.1 |
| 18.80 to 19.79 | 2.1 |

| Mean free path up to (nm) | Share of the particle conductivity |
| --- | --- |
| 0.48 | 0.8% |
| 0.96 | 3.1% |
| 1.9 | 7.1% |
| 3.9 | 11.3% |
| 7.7 | 20.6% |
| 15 | 41.9% |
| 31 | 64.8% |
| 62 | 81.7% |
| 124 | 93.6% |

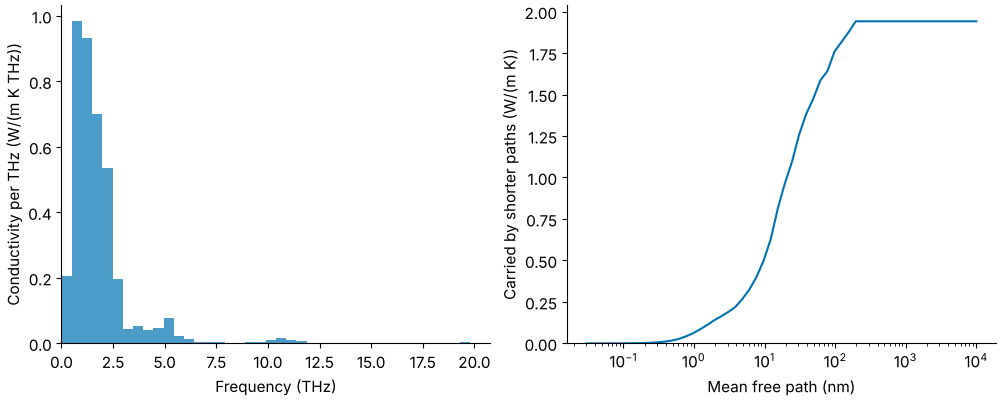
Which phonons of ordering F2-1 carry the particle part of the conductivity at 300 K, by frequency (left) and accumulated over mean free path (right). Half of it comes from under 1.4 THz, and half from paths shorter than 20 nm.

Walls a distance L apart add a rate of about v/L to each mode. This is the mean conductivity with them, taking the terms between branches as unchanged, beside that of an isotopically pure crystal.

| T (K) | Large crystal | L = 10 nm | L = 30 nm | L = 100 nm | L = 1,000 nm | No isotopes |
| --- | --- | --- | --- | --- | --- | --- |
| 100 | 6.91 | 1.18 | 2.20 | 3.73 | 6.12 | 7.05 |
| 300 | 2.25 | 1.04 | 1.44 | 1.83 | 2.18 | 2.27 |
| 600 | 1.34 | 0.875 | 1.07 | 1.22 | 1.32 | 1.34 |

#### Convergence

At 300 K, as means over directions in W/(m K):

| Run | Wave vectors | Range of the constants (Å) | As particles | Between branches | Total |
| --- | --- | --- | --- | --- | --- |
| Main | 216 | 6.22 | 1.941 | 0.306 | 2.247 |
| Coarser mesh | 90 | 6.22 | 1.765 | 0.305 | 2.071 |
| Coarser mesh and shorter range | 90 | 5.10 | 1.640 | 0.309 | 1.949 |

The bar below also uses the test against r²SCAN+rVV10 that was made for the thermal expansion, in which the potential's harmonic forces were 0.93 times DFT's, and its anharmonic ones 0.97 times.

The runs' differences give an error bar on the mean at 300 K. Where the finer mesh gives more, what a mesh misses is taken to go as its spacing. The particle part goes as the harmonic constants to the power 3.5, over the square of the cubic ones, and the coherence roughly as the root of the harmonic ones. Scaling each set to match DFT's forces gives the last two rows.

| Source | Arithmetic | Change (W/(m K)) |
| --- | --- | --- |
| Mesh, carried on to an endless one | (2.247 − 2.071)/(∛(216/90) − 1) | 0.519 |
| Range of the constants | 1.949 − 2.071 | −0.122 |
| The potential against DFT, in the particle part | 1.941 × (0.97²/0.93^3.5 − 1) | 0.413 |
| The potential against DFT, in the coherence | 0.306 × (1/√0.93 − 1) | 0.011 |

The root of the sum of their squares is 0.674 W/(m K).

A finite mesh misses the longest sound waves, and relaxation times treat collisions that keep the crystal momentum as if they resisted the flow. Both tend to make the value too low, and leaving out four-phonon scattering and defects makes it too high.

### Ordering F2-5

The structure (52 atoms in the primitive cell) is at rest in the potential, and its harmonic constants come from a supercell of 312 atoms.

#### How anharmonic it is

Six supercells were drawn at each temperature from the harmonic phonons' own distribution of displacements, with zero-point motion and without modes under 0.3 THz. The measure is the rms of the force that the harmonic constants miss, over the rms of the whole force. Perturbation theory is taken here to be rough where that passes 0.4.

| T (K) | All atoms | O | Na | Cl | Cr |
| --- | --- | --- | --- | --- | --- |
| 100 | 0.164 | 0.164 | 0.286 | 0.163 | 0.160 |
| 300 | 0.217 | 0.225 | 0.372 | 0.217 | 0.206 |
| 600 | 0.301 | 0.269 | 0.555 | 0.299 | 0.288 |

#### Third-order force constants

Each atom of the primitive cell was moved by ±0.03 Å along each axis, together with each atom within 6.13 Å of it, in a supercell of 156 atoms. That took 95,400 supercells. From the force F on a third atom, Φ = −[F(+,+) − F(+,−) − F(−,+) + F(−,−)]/(4h²), where h is the step. The constants were kept for the 65,578 ordered sets of three atoms, the first in the primitive cell, that all lie within that range of one another. They should not depend on the order of the three, and averaging over the orders changed them by 1.46%. They should also sum to zero over any one atom, since moving the whole crystal costs nothing. The cut-off breaks that rule slightly, and restoring it changed them by 0.65%.

#### Widths

A mode decays into two others, or merges with one, at a rate given by the golden rule, and its width is that rate over 2π. The sum runs over a mesh of 80 wave vectors, of which 42 are distinct, with tetrahedra for the conservation of energy. Natural isotopes add a width that doesn't depend on temperature. Widths here are full widths in THz, and a lifetime is τ = 1/(2π × width). These are the optical modes at Γ. The rule fails for a mode that is wider than its frequency, and overstates the isotopes' width in a flat branch. No separate long-range electric term is added to the phonons, so the splitting of longitudinal from transverse optical modes is missing at Γ and rough near it.

| Mode | THz | Width at 100 K | 300 K | 600 K | From isotopes | Lifetime at 300 K (ps) |
| --- | --- | --- | --- | --- | --- | --- |
| 4 | 1.56 | 0.0064 | 0.0243 | 0.0499 | 0.0001 | 6.53 |
| 5 | 1.60 | 0.0065 | 0.0249 | 0.0513 | 0.0001 | 6.35 |
| 6 | 1.67 | 0.0072 | 0.0266 | 0.0544 | 0.0003 | 5.92 |
| 7 | 1.67 | 0.0067 | 0.0250 | 0.0513 | 0.0003 | 6.29 |
| 8 | 1.79 | 0.0065 | 0.0245 | 0.0503 | 0.0003 | 6.44 |
| 9 | 1.85 | 0.0056 | 0.0219 | 0.0452 | 0.0002 | 7.19 |
| 10 | 2.02 | 0.0060 | 0.0226 | 0.0464 | 0.0003 | 6.97 |
| 11 | 2.11 | 0.0058 | 0.0245 | 0.0511 | 0.0003 | 6.43 |
| 12 | 2.13 | 0.0062 | 0.0251 | 0.0520 | 0.0003 | 6.27 |
| 13 | 2.34 | 0.0072 | 0.0274 | 0.0564 | 0.0002 | 5.77 |
| 14 | 2.56 | 0.0190 | 0.0731 | 0.1507 | 0.0002 | 2.17 |
| 15 | 2.60 | 0.0120 | 0.0462 | 0.0951 | 0.0005 | 3.41 |
| 16 | 2.61 | 0.0138 | 0.0525 | 0.1079 | 0.0002 | 3.02 |
| 17 | 2.93 | 0.0367 | 0.1381 | 0.2832 | 0.0003 | 1.15 |
| 18 | 2.94 | 0.0291 | 0.1110 | 0.2282 | 0.0004 | 1.43 |
| 19 | 3.00 | 0.0353 | 0.1328 | 0.2723 | 0.0003 | 1.20 |
| 20 | 3.02 | 0.0206 | 0.0785 | 0.1613 | 0.0005 | 2.01 |
| 21 | 3.15 | 0.0185 | 0.0722 | 0.1488 | 0.0008 | 2.18 |
| 22 | 3.18 | 0.0147 | 0.0563 | 0.1159 | 0.0009 | 2.78 |
| 23 | 3.23 | 0.0162 | 0.0627 | 0.1293 | 0.0020 | 2.46 |
| 24 | 3.28 | 0.0212 | 0.0788 | 0.1617 | 0.0021 | 1.97 |
| 25 | 3.29 | 0.0238 | 0.0899 | 0.1846 | 0.0016 | 1.74 |
| 26 | 3.34 | 0.0139 | 0.0532 | 0.1096 | 0.0019 | 2.89 |
| 27 | 3.34 | 0.0185 | 0.0700 | 0.1439 | 0.0030 | 2.18 |
| 28 | 3.37 | 0.0267 | 0.1023 | 0.2104 | 0.0027 | 1.52 |
| 29 | 3.39 | 0.0156 | 0.0582 | 0.1194 | 0.0029 | 2.61 |
| 30 | 3.56 | 0.0261 | 0.0953 | 0.1951 | 0.0011 | 1.65 |
| 31 | 3.58 | 0.0131 | 0.0487 | 0.1000 | 0.0034 | 3.06 |
| 32 | 3.62 | 0.0217 | 0.0779 | 0.1594 | 0.0035 | 1.95 |
| 33 | 3.69 | 0.0144 | 0.0540 | 0.1109 | 0.0048 | 2.71 |
| 34 | 3.74 | 0.0133 | 0.0493 | 0.1012 | 0.0036 | 3.01 |
| 35 | 3.80 | 0.0139 | 0.0522 | 0.1073 | 0.0027 | 2.90 |
| 36 | 3.80 | 0.0174 | 0.0636 | 0.1304 | 0.0021 | 2.42 |
| 37 | 3.91 | 0.0200 | 0.0729 | 0.1494 | 0.0049 | 2.05 |
| 38 | 3.94 | 0.0127 | 0.0472 | 0.0971 | 0.0028 | 3.19 |
| 39 | 3.94 | 0.0166 | 0.0643 | 0.1330 | 0.0020 | 2.40 |
| 40 | 4.00 | 0.0217 | 0.0759 | 0.1547 | 0.0043 | 1.98 |
| 41 | 4.11 | 0.0325 | 0.1160 | 0.2373 | 0.0039 | 1.33 |
| 42 | 4.11 | 0.0215 | 0.0773 | 0.1582 | 0.0055 | 1.92 |
| 43 | 4.19 | 0.0236 | 0.0849 | 0.1739 | 0.0084 | 1.71 |
| 44 | 4.20 | 0.0246 | 0.0835 | 0.1698 | 0.0051 | 1.80 |
| 45 | 4.24 | 0.0146 | 0.0533 | 0.1094 | 0.0088 | 2.56 |
| 46 | 4.28 | 0.0356 | 0.1231 | 0.2509 | 0.0065 | 1.23 |
| 47 | 4.31 | 0.0180 | 0.0638 | 0.1305 | 0.0072 | 2.24 |
| 48 | 4.36 | 0.0182 | 0.0631 | 0.1286 | 0.0037 | 2.38 |
| 49 | 4.39 | 0.0215 | 0.0735 | 0.1496 | 0.0042 | 2.05 |
| 50 | 4.41 | 0.0260 | 0.0864 | 0.1753 | 0.0017 | 1.81 |
| 51 | 4.43 | 0.0133 | 0.0492 | 0.1011 | 0.0038 | 3.00 |
| 52 | 4.62 | 0.0197 | 0.0681 | 0.1390 | 0.0020 | 2.27 |
| 53 | 4.65 | 0.0451 | 0.1486 | 0.3014 | 0.0019 | 1.06 |
| 54 | 4.71 | 0.0140 | 0.0499 | 0.1022 | 0.0030 | 3.01 |
| 55 | 4.71 | 0.0361 | 0.1160 | 0.2345 | 0.0035 | 1.33 |
| 56 | 4.76 | 0.0291 | 0.0935 | 0.1891 | 0.0022 | 1.66 |
| 57 | 4.81 | 0.0315 | 0.1034 | 0.2096 | 0.0021 | 1.51 |
| 58 | 4.95 | 0.0390 | 0.1278 | 0.2592 | 0.0053 | 1.20 |
| 59 | 5.00 | 0.0318 | 0.1015 | 0.2051 | 0.0040 | 1.51 |
| 60 | 5.02 | 0.0259 | 0.0852 | 0.1729 | 0.0023 | 1.82 |
| 61 | 5.14 | 0.0172 | 0.0566 | 0.1149 | 0.0021 | 2.71 |
| 62 | 5.19 | 0.0215 | 0.0711 | 0.1443 | 0.0038 | 2.13 |
| 63 | 5.22 | 0.0172 | 0.0574 | 0.1165 | 0.0043 | 2.58 |
| 64 | 5.23 | 0.0202 | 0.0651 | 0.1318 | 0.0042 | 2.30 |
| 65 | 5.39 | 0.0397 | 0.1220 | 0.2458 | 0.0022 | 1.28 |
| 66 | 5.47 | 0.0287 | 0.0893 | 0.1801 | 0.0037 | 1.71 |
| 67 | 5.52 | 0.0208 | 0.0687 | 0.1396 | 0.0017 | 2.26 |
| 68 | 5.60 | 0.0372 | 0.1141 | 0.2300 | 0.0027 | 1.36 |
| 69 | 5.69 | 0.0151 | 0.0496 | 0.1006 | 0.0042 | 2.96 |
| 70 | 5.80 | 0.0613 | 0.1763 | 0.3521 | 0.0051 | 0.878 |
| 71 | 5.91 | 0.0354 | 0.1047 | 0.2099 | 0.0023 | 1.49 |
| 72 | 6.00 | 0.1314 | 0.3600 | 0.7145 | 0.0011 | 0.441 |
| 73 | 6.06 | 0.0441 | 0.1288 | 0.2580 | 0.0021 | 1.22 |
| 74 | 6.15 | 0.0550 | 0.1536 | 0.3059 | 0.0029 | 1.02 |
| 75 | 6.27 | 0.0747 | 0.2054 | 0.4081 | 0.0055 | 0.755 |
| 76 | 6.37 | 0.0607 | 0.1644 | 0.3258 | 0.0033 | 0.949 |
| 77 | 6.45 | 0.0469 | 0.1350 | 0.2700 | 0.0238 | 1.00 |
| 78 | 6.65 | 0.0349 | 0.1020 | 0.2042 | 0.0107 | 1.41 |
| 79 | 6.80 | 0.0508 | 0.1485 | 0.2974 | 0.0577 | 0.772 |
| 80 | 6.82 | 0.0295 | 0.0868 | 0.1740 | 0.0338 | 1.32 |
| 81 | 6.89 | 0.0361 | 0.1088 | 0.2190 | 0.0000 | 1.46 |
| 82 | 7.00 | 0.0385 | 0.1158 | 0.2331 | 0.0057 | 1.31 |
| 83 | 7.15 | 0.0288 | 0.0887 | 0.1787 | 0.0615 | 1.06 |
| 84 | 7.18 | 0.0250 | 0.0789 | 0.1599 | 0.0325 | 1.43 |
| 85 | 7.20 | 0.0294 | 0.0895 | 0.1804 | 0.0371 | 1.26 |
| 86 | 7.23 | 0.0257 | 0.0808 | 0.1640 | 0.0302 | 1.43 |
| 87 | 7.31 | 0.0247 | 0.0753 | 0.1530 | 0.0250 | 1.59 |
| 88 | 7.39 | 0.0341 | 0.1014 | 0.2042 | 0.0352 | 1.17 |
| 89 | 7.41 | 0.0244 | 0.0729 | 0.1477 | 0.0111 | 1.89 |
| 90 | 7.43 | 0.0287 | 0.0862 | 0.1741 | 0.0348 | 1.32 |
| 91 | 7.50 | 0.0291 | 0.0907 | 0.1857 | 0.0215 | 1.42 |
| 92 | 7.53 | 0.0385 | 0.1063 | 0.2121 | 0.0177 | 1.28 |
| 93 | 7.58 | 0.0325 | 0.0945 | 0.1898 | 0.0309 | 1.27 |
| 94 | 7.59 | 0.0299 | 0.0875 | 0.1757 | 0.0306 | 1.35 |
| 95 | 7.64 | 0.0453 | 0.1276 | 0.2556 | 0.0286 | 1.02 |
| 96 | 7.69 | 0.0313 | 0.0909 | 0.1829 | 0.0251 | 1.37 |
| 97 | 7.73 | 0.0404 | 0.1104 | 0.2196 | 0.0269 | 1.16 |
| 98 | 7.84 | 0.0384 | 0.1067 | 0.2144 | 0.0356 | 1.12 |
| 99 | 7.85 | 0.0366 | 0.0989 | 0.1964 | 0.0337 | 1.20 |
| 100 | 7.86 | 0.0272 | 0.0787 | 0.1588 | 0.0309 | 1.45 |
| 101 | 7.88 | 0.0282 | 0.0795 | 0.1589 | 0.0234 | 1.55 |
| 102 | 7.96 | 0.0375 | 0.1006 | 0.2000 | 0.0203 | 1.32 |
| 103 | 7.98 | 0.0419 | 0.1134 | 0.2268 | 0.0284 | 1.12 |
| 104 | 8.07 | 0.0549 | 0.1430 | 0.2830 | 0.0560 | 0.800 |
| 105 | 8.17 | 0.0314 | 0.0854 | 0.1703 | 0.0000 | 1.86 |
| 106 | 8.26 | 0.0461 | 0.1183 | 0.2334 | 0.1101 | 0.697 |
| 107 | 8.26 | 0.0318 | 0.0955 | 0.1964 | 0.0078 | 1.54 |
| 108 | 8.27 | 0.0347 | 0.1010 | 0.2070 | 0.0159 | 1.36 |
| 109 | 8.37 | 0.0368 | 0.0966 | 0.1913 | 0.0267 | 1.29 |
| 110 | 8.38 | 0.0427 | 0.1093 | 0.2155 | 0.0731 | 0.872 |
| 111 | 8.52 | 0.0635 | 0.1595 | 0.3141 | 0.0626 | 0.717 |
| 112 | 8.52 | 0.0406 | 0.1039 | 0.2054 | 0.0450 | 1.07 |
| 113 | 8.67 | 0.0284 | 0.0843 | 0.1720 | 0.0769 | 0.987 |
| 114 | 8.82 | 0.0270 | 0.0759 | 0.1527 | 0.1456 | 0.719 |
| 115 | 8.83 | 0.0234 | 0.0726 | 0.1496 | 0.0274 | 1.59 |
| 116 | 8.98 | 0.0345 | 0.0959 | 0.1939 | 0.0003 | 1.65 |
| 117 | 8.99 | 0.0286 | 0.0740 | 0.1462 | 0.0114 | 1.86 |
| 118 | 9.08 | 0.0346 | 0.0958 | 0.1934 | 0.0137 | 1.45 |
| 119 | 9.15 | 0.0434 | 0.1076 | 0.2109 | 0.0403 | 1.08 |
| 120 | 9.17 | 0.0349 | 0.0879 | 0.1728 | 0.0194 | 1.48 |
| 121 | 9.27 | 0.0263 | 0.0742 | 0.1505 | 0.0005 | 2.13 |
| 122 | 9.34 | 0.0332 | 0.0858 | 0.1705 | 0.0202 | 1.50 |
| 123 | 9.41 | 0.0354 | 0.1077 | 0.2238 | 0.0072 | 1.38 |
| 124 | 9.46 | 0.0355 | 0.0962 | 0.1938 | 0.0148 | 1.43 |
| 125 | 9.50 | 0.0407 | 0.1069 | 0.2134 | 0.0114 | 1.35 |
| 126 | 9.59 | 0.0371 | 0.0972 | 0.1944 | 0.0140 | 1.43 |
| 127 | 9.60 | 0.0350 | 0.0930 | 0.1865 | 0.0114 | 1.53 |
| 128 | 9.65 | 0.0399 | 0.0995 | 0.1959 | 0.0133 | 1.41 |
| 129 | 9.73 | 0.0479 | 0.1233 | 0.2458 | 0.0143 | 1.16 |
| 130 | 9.85 | 0.0321 | 0.0819 | 0.1618 | 0.0229 | 1.52 |
| 131 | 9.86 | 0.0418 | 0.1041 | 0.2050 | 0.0158 | 1.33 |
| 132 | 10.01 | 0.0427 | 0.1205 | 0.2467 | 0.0050 | 1.27 |
| 133 | 10.13 | 0.0493 | 0.1240 | 0.2464 | 0.0040 | 1.24 |
| 134 | 10.20 | 0.0327 | 0.0881 | 0.1778 | 0.0043 | 1.72 |
| 135 | 10.58 | 0.0366 | 0.0925 | 0.1840 | 0.0115 | 1.53 |
| 136 | 10.59 | 0.0375 | 0.0893 | 0.1745 | 0.0154 | 1.52 |
| 137 | 10.65 | 0.0406 | 0.0983 | 0.1933 | 0.0122 | 1.44 |
| 138 | 10.69 | 0.0343 | 0.0799 | 0.1553 | 0.0145 | 1.68 |
| 139 | 10.74 | 0.0315 | 0.0775 | 0.1533 | 0.0325 | 1.45 |
| 140 | 10.83 | 0.0465 | 0.1067 | 0.2075 | 0.0242 | 1.22 |
| 141 | 10.85 | 0.0328 | 0.0810 | 0.1600 | 0.0091 | 1.77 |
| 142 | 11.01 | 0.0406 | 0.0928 | 0.1796 | 0.0055 | 1.62 |
| 143 | 11.19 | 0.0442 | 0.1017 | 0.1973 | 0.0168 | 1.34 |
| 144 | 11.24 | 0.0448 | 0.1017 | 0.1970 | 0.0173 | 1.34 |
| 145 | 11.33 | 0.0411 | 0.0936 | 0.1814 | 0.0102 | 1.53 |
| 146 | 11.44 | 0.0474 | 0.1117 | 0.2195 | 0.0099 | 1.31 |
| 147 | 11.46 | 0.0486 | 0.1120 | 0.2184 | 0.0234 | 1.18 |
| 148 | 11.50 | 0.0408 | 0.0933 | 0.1809 | 0.0065 | 1.60 |
| 149 | 17.80 | 0.1307 | 0.2107 | 0.3787 | 0.0763 | 0.555 |
| 150 | 17.86 | 0.0829 | 0.1346 | 0.2421 | 0.0000 | 1.18 |
| 151 | 17.89 | 0.1286 | 0.2068 | 0.3712 | 0.1644 | 0.429 |
| 152 | 17.92 | 0.1296 | 0.2087 | 0.3748 | 0.0148 | 0.712 |
| 153 | 18.60 | 0.0523 | 0.0832 | 0.1485 | 0.0040 | 1.83 |
| 154 | 18.84 | 0.0514 | 0.0810 | 0.1442 | 0.0625 | 1.11 |
| 155 | 19.03 | 0.0870 | 0.1349 | 0.2392 | 0.0376 | 0.923 |
| 156 | 19.13 | 0.0364 | 0.0576 | 0.1025 | 0.0288 | 1.84 |

Over the whole mesh at 300 K, with the branches numbered by frequency and the means weighted by heat capacity:

| Branch | Mean THz | Heat capacity (kJ/(m³ K)) | Mean speed (km/s) | Mean width (THz) | Particle conductivity (mW/(m K)) |
| --- | --- | --- | --- | --- | --- |
| 1 | 0.81 | 12.7 | 2.430 | 0.0162 | 329.5 |
| 2 | 1.07 | 12.7 | 2.300 | 0.0176 | 376.3 |
| 3 | 1.30 | 12.7 | 2.157 | 0.0188 | 285.1 |
| 4 | 1.48 | 12.8 | 1.556 | 0.0199 | 130.1 |
| 5 | 1.59 | 12.8 | 1.420 | 0.0217 | 101.0 |
| 6 | 1.69 | 12.8 | 1.222 | 0.0233 | 55.3 |
| 7 | 1.78 | 12.8 | 0.906 | 0.0258 | 29.5 |
| 8 | 1.87 | 12.8 | 1.036 | 0.0268 | 41.0 |
| 9 | 1.97 | 12.8 | 0.912 | 0.0273 | 29.5 |
| 10 | 2.05 | 12.8 | 1.274 | 0.0268 | 59.4 |
| 11 | 2.14 | 12.8 | 1.385 | 0.0289 | 58.0 |
| 12 | 2.24 | 12.8 | 1.125 | 0.0309 | 35.9 |
| 13 | 2.35 | 12.8 | 1.172 | 0.0322 | 44.0 |
| 14 | 2.48 | 12.7 | 1.396 | 0.0418 | 49.8 |
| 15 | 2.59 | 12.7 | 1.017 | 0.0574 | 20.4 |
| 16 | 2.68 | 12.7 | 1.156 | 0.0615 | 21.6 |
| 17 | 2.76 | 12.7 | 1.033 | 0.0728 | 16.4 |
| 18 | 2.84 | 12.7 | 0.872 | 0.0891 | 11.3 |
| 19 | 2.91 | 12.7 | 0.830 | 0.1010 | 9.3 |
| 20 | 2.97 | 12.7 | 0.521 | 0.1133 | 3.6 |
| 21 | 3.04 | 12.7 | 0.547 | 0.1124 | 3.5 |
| 22 | 3.10 | 12.6 | 0.557 | 0.0862 | 3.9 |
| 23 | 3.17 | 12.6 | 0.564 | 0.0787 | 4.3 |
| 24 | 3.22 | 12.6 | 0.485 | 0.0696 | 3.1 |
| 25 | 3.26 | 12.6 | 0.442 | 0.0733 | 2.8 |
| 26 | 3.30 | 12.6 | 0.408 | 0.0779 | 2.0 |
| 27 | 3.35 | 12.6 | 0.374 | 0.0738 | 1.8 |
| 28 | 3.39 | 12.6 | 0.380 | 0.0746 | 1.8 |
| 29 | 3.42 | 12.6 | 0.444 | 0.0700 | 2.8 |
| 30 | 3.48 | 12.6 | 0.530 | 0.0705 | 4.5 |
| 31 | 3.53 | 12.6 | 0.492 | 0.0688 | 3.4 |
| 32 | 3.57 | 12.6 | 0.521 | 0.0741 | 3.5 |
| 33 | 3.61 | 12.6 | 0.507 | 0.0742 | 3.2 |
| 34 | 3.66 | 12.5 | 0.472 | 0.0754 | 2.7 |
| 35 | 3.72 | 12.5 | 0.506 | 0.0750 | 3.4 |
| 36 | 3.79 | 12.5 | 0.573 | 0.0749 | 4.3 |
| 37 | 3.85 | 12.5 | 0.580 | 0.0793 | 4.9 |
| 38 | 3.90 | 12.5 | 0.627 | 0.0863 | 4.2 |
| 39 | 3.96 | 12.5 | 0.531 | 0.0815 | 3.4 |
| 40 | 4.00 | 12.5 | 0.447 | 0.0747 | 2.5 |
| 41 | 4.05 | 12.5 | 0.474 | 0.0686 | 3.3 |
| 42 | 4.10 | 12.5 | 0.426 | 0.0723 | 2.8 |
| 43 | 4.14 | 12.4 | 0.408 | 0.0736 | 2.2 |
| 44 | 4.18 | 12.4 | 0.414 | 0.0781 | 2.2 |
| 45 | 4.22 | 12.4 | 0.414 | 0.0739 | 2.1 |
| 46 | 4.25 | 12.4 | 0.451 | 0.0732 | 2.8 |
| 47 | 4.30 | 12.4 | 0.379 | 0.0807 | 1.9 |
| 48 | 4.34 | 12.4 | 0.350 | 0.0866 | 1.4 |
| 49 | 4.38 | 12.4 | 0.371 | 0.0889 | 2.1 |
| 50 | 4.43 | 12.4 | 0.371 | 0.0916 | 1.8 |
| 51 | 4.48 | 12.4 | 0.483 | 0.0829 | 3.1 |
| 52 | 4.54 | 12.4 | 0.440 | 0.0845 | 2.2 |
| 53 | 4.62 | 12.3 | 0.582 | 0.0821 | 3.9 |
| 54 | 4.71 | 12.3 | 0.420 | 0.0785 | 2.1 |
| 55 | 4.78 | 12.3 | 0.583 | 0.0784 | 4.8 |
| 56 | 4.84 | 12.3 | 0.564 | 0.0819 | 4.0 |
| 57 | 4.90 | 12.3 | 0.443 | 0.0855 | 2.1 |
| 58 | 4.96 | 12.3 | 0.627 | 0.0900 | 4.6 |
| 59 | 5.04 | 12.2 | 0.710 | 0.0937 | 4.7 |
| 60 | 5.11 | 12.2 | 0.782 | 0.0891 | 6.1 |
| 61 | 5.19 | 12.2 | 0.672 | 0.0720 | 5.0 |
| 62 | 5.25 | 12.2 | 0.702 | 0.0721 | 5.9 |
| 63 | 5.29 | 12.2 | 0.526 | 0.0752 | 3.2 |
| 64 | 5.34 | 12.2 | 0.625 | 0.0738 | 4.4 |
| 65 | 5.41 | 12.1 | 0.487 | 0.0833 | 2.6 |
| 66 | 5.49 | 12.1 | 0.355 | 0.0900 | 1.4 |
| 67 | 5.57 | 12.1 | 0.298 | 0.1010 | 0.8 |
| 68 | 5.65 | 12.1 | 0.323 | 0.1083 | 0.9 |
| 69 | 5.72 | 12.0 | 0.326 | 0.1197 | 0.8 |
| 70 | 5.80 | 12.0 | 0.293 | 0.1468 | 0.6 |
| 71 | 5.89 | 12.0 | 0.385 | 0.1369 | 0.9 |
| 72 | 5.96 | 12.0 | 0.425 | 0.1573 | 1.1 |
| 73 | 6.05 | 11.9 | 0.298 | 0.1819 | 0.5 |
| 74 | 6.15 | 11.9 | 0.498 | 0.1616 | 1.5 |
| 75 | 6.25 | 11.9 | 0.377 | 0.1534 | 0.8 |
| 76 | 6.31 | 11.9 | 0.371 | 0.1419 | 0.8 |
| 77 | 6.44 | 11.8 | 0.213 | 0.2022 | 0.2 |
| 78 | 6.69 | 11.7 | 0.248 | 0.1244 | 0.4 |
| 79 | 6.75 | 11.7 | 0.179 | 0.2138 | 0.1 |
| 80 | 6.81 | 11.7 | 0.178 | 0.1617 | 0.2 |
| 81 | 6.85 | 11.7 | 0.141 | 0.1556 | 0.1 |
| 82 | 7.02 | 11.6 | 0.163 | 0.1452 | 0.1 |
| 83 | 7.14 | 11.6 | 0.119 | 0.1241 | 0.1 |
| 84 | 7.17 | 11.6 | 0.099 | 0.1398 | 0.1 |
| 85 | 7.21 | 11.6 | 0.127 | 0.1221 | 0.1 |
| 86 | 7.24 | 11.6 | 0.137 | 0.1146 | 0.2 |
| 87 | 7.33 | 11.5 | 0.209 | 0.1275 | 0.2 |
| 88 | 7.38 | 11.5 | 0.175 | 0.1322 | 0.2 |
| 89 | 7.43 | 11.5 | 0.170 | 0.1250 | 0.2 |
| 90 | 7.46 | 11.5 | 0.163 | 0.1245 | 0.2 |
| 91 | 7.51 | 11.5 | 0.139 | 0.1305 | 0.1 |
| 92 | 7.54 | 11.5 | 0.139 | 0.1369 | 0.1 |
| 93 | 7.57 | 11.4 | 0.148 | 0.1247 | 0.1 |
| 94 | 7.60 | 11.4 | 0.163 | 0.1346 | 0.2 |
| 95 | 7.63 | 11.4 | 0.136 | 0.1306 | 0.1 |
| 96 | 7.69 | 11.4 | 0.186 | 0.1177 | 0.2 |
| 97 | 7.73 | 11.4 | 0.194 | 0.1213 | 0.3 |
| 98 | 7.79 | 11.4 | 0.251 | 0.1199 | 0.4 |
| 99 | 7.85 | 11.3 | 0.172 | 0.1240 | 0.2 |
| 100 | 7.88 | 11.3 | 0.153 | 0.1327 | 0.1 |
| 101 | 7.93 | 11.3 | 0.210 | 0.1298 | 0.3 |
| 102 | 7.98 | 11.3 | 0.192 | 0.1326 | 0.2 |
| 103 | 8.01 | 11.3 | 0.185 | 0.1452 | 0.2 |
| 104 | 8.08 | 11.3 | 0.190 | 0.1575 | 0.2 |
| 105 | 8.21 | 11.2 | 0.114 | 0.1664 | 0.1 |
| 106 | 8.25 | 11.2 | 0.091 | 0.1974 | 0.0 |
| 107 | 8.29 | 11.2 | 0.137 | 0.1302 | 0.1 |
| 108 | 8.33 | 11.2 | 0.129 | 0.1324 | 0.1 |
| 109 | 8.38 | 11.1 | 0.128 | 0.1451 | 0.1 |
| 110 | 8.42 | 11.1 | 0.116 | 0.1620 | 0.1 |
| 111 | 8.48 | 11.1 | 0.114 | 0.1686 | 0.1 |
| 112 | 8.53 | 11.1 | 0.135 | 0.1531 | 0.1 |
| 113 | 8.68 | 11.0 | 0.079 | 0.1526 | 0.0 |
| 114 | 8.83 | 11.0 | 0.058 | 0.1590 | 0.0 |
| 115 | 8.86 | 11.0 | 0.084 | 0.1213 | 0.0 |
| 116 | 8.95 | 10.9 | 0.108 | 0.1564 | 0.1 |
| 117 | 9.02 | 10.9 | 0.134 | 0.1350 | 0.1 |
| 118 | 9.10 | 10.9 | 0.177 | 0.1326 | 0.2 |
| 119 | 9.14 | 10.8 | 0.197 | 0.1239 | 0.2 |
| 120 | 9.19 | 10.8 | 0.134 | 0.1450 | 0.1 |
| 121 | 9.30 | 10.8 | 0.156 | 0.1155 | 0.2 |
| 122 | 9.33 | 10.8 | 0.192 | 0.1149 | 0.2 |
| 123 | 9.38 | 10.7 | 0.312 | 0.1148 | 0.6 |
| 124 | 9.45 | 10.7 | 0.303 | 0.1061 | 0.6 |
| 125 | 9.52 | 10.7 | 0.268 | 0.1248 | 0.4 |
| 126 | 9.58 | 10.7 | 0.302 | 0.1267 | 0.5 |
| 127 | 9.65 | 10.6 | 0.359 | 0.1236 | 0.8 |
| 128 | 9.70 | 10.6 | 0.262 | 0.1388 | 0.5 |
| 129 | 9.76 | 10.6 | 0.354 | 0.1210 | 0.7 |
| 130 | 9.85 | 10.5 | 0.241 | 0.1173 | 0.5 |
| 131 | 9.91 | 10.5 | 0.342 | 0.1159 | 0.7 |
| 132 | 10.01 | 10.5 | 0.401 | 0.1091 | 1.0 |
| 133 | 10.14 | 10.4 | 0.653 | 0.1104 | 2.6 |
| 134 | 10.35 | 10.3 | 0.535 | 0.1137 | 1.7 |
| 135 | 10.44 | 10.3 | 0.446 | 0.1093 | 1.3 |
| 136 | 10.55 | 10.2 | 0.370 | 0.0962 | 1.0 |
| 137 | 10.63 | 10.2 | 0.399 | 0.0965 | 1.2 |
| 138 | 10.70 | 10.2 | 0.251 | 0.1072 | 0.4 |
| 139 | 10.77 | 10.1 | 0.319 | 0.1084 | 0.7 |
| 140 | 10.84 | 10.1 | 0.324 | 0.1072 | 0.7 |
| 141 | 10.94 | 10.1 | 0.486 | 0.1013 | 1.5 |
| 142 | 11.07 | 10.0 | 0.443 | 0.1104 | 1.2 |
| 143 | 11.16 | 10.0 | 0.369 | 0.1116 | 0.8 |
| 144 | 11.23 | 9.9 | 0.334 | 0.1180 | 0.6 |
| 145 | 11.29 | 9.9 | 0.313 | 0.1153 | 0.6 |
| 146 | 11.38 | 9.9 | 0.410 | 0.1189 | 1.0 |
| 147 | 11.48 | 9.8 | 0.414 | 0.1220 | 1.1 |
| 148 | 11.71 | 9.7 | 0.804 | 0.0880 | 4.4 |
| 149 | 17.78 | 6.8 | 0.111 | 0.2606 | 0.0 |
| 150 | 17.82 | 6.8 | 0.123 | 0.2785 | 0.0 |
| 151 | 17.89 | 6.8 | 0.126 | 0.2914 | 0.0 |
| 152 | 17.97 | 6.8 | 0.176 | 0.2210 | 0.1 |
| 153 | 18.67 | 6.4 | 0.521 | 0.1303 | 1.0 |
| 154 | 18.87 | 6.4 | 0.395 | 0.1218 | 0.7 |
| 155 | 19.02 | 6.3 | 0.529 | 0.1323 | 1.0 |
| 156 | 19.21 | 6.2 | 0.468 | 0.0987 | 0.8 |

The heat capacity comes to 1.79 MJ/(m³ K), and the last column to 1.90 W/(m K). The mean mode moves at 0.48 km/s and has a width of 0.10 THz, against a mean spacing between branches of 19.37/156 = 0.12 THz. Weighted by the particle conductivity, the median speed is 2.45 km/s, the median lifetime 8.7 ps and the median mean free path 21 nm.

#### The conductivity

Conductivities are in W/(m K). x, y and z are the Cartesian axes in which the conventional cell's unit vectors are a = (1.000, 0.002, 0.001), b = (0.309, 0.951, −0.002), c = (0.130, 0.121, 0.984).

| T (K) | xx | yy | zz | yz | xz | xy | Mean as particles | Mean between branches | Mean in total | Width ÷ frequency, capped at 100%, mean by heat capacity |
| --- | --- | --- | --- | --- | --- | --- | --- | --- | --- | --- |
| 50 | 16.502 | 25.124 | 15.374 | 3.254 | 5.008 | −4.398 | 18.895 | 0.105 | 19.000 | 0.2% |
| 100 | 6.064 | 9.125 | 5.734 | 1.226 | 1.969 | −1.574 | 6.693 | 0.281 | 6.974 | 0.5% |
| 150 | 3.856 | 5.719 | 3.684 | 0.789 | 1.307 | −0.974 | 4.051 | 0.369 | 4.420 | 0.8% |
| 200 | 2.923 | 4.287 | 2.817 | 0.606 | 1.027 | −0.721 | 2.927 | 0.415 | 3.342 | 1.1% |
| 300 | 2.070 | 2.988 | 2.024 | 0.438 | 0.770 | −0.493 | 1.902 | 0.459 | 2.361 | 1.6% |
| 400 | 1.663 | 2.370 | 1.644 | 0.358 | 0.644 | −0.385 | 1.415 | 0.477 | 1.892 | 2.1% |
| 500 | 1.421 | 2.005 | 1.417 | 0.311 | 0.568 | −0.322 | 1.128 | 0.486 | 1.614 | 2.6% |
| 600 | 1.259 | 1.761 | 1.265 | 0.278 | 0.515 | −0.281 | 0.939 | 0.490 | 1.429 | 3.1% |
| 750 | 1.097 | 1.517 | 1.111 | 0.245 | 0.459 | −0.239 | 0.751 | 0.491 | 1.242 | 3.9% |
| 900 | 0.987 | 1.353 | 1.005 | 0.221 | 0.420 | −0.212 | 0.625 | 0.490 | 1.115 | 4.6% |

At 300 K the principal values are 1.05, 2.81 and 3.22, and the terms between branches give 19% of the mean. From 300 to 600 K the mean goes as T to the power −0.72, where particles with a classical heat capacity would give −1. The value at 50 K hangs on few modes, and is the least sure.

With the heat capacity C, the mean conductivity gives the diffusivity κ/C, which sets how fast a change of temperature spreads, and the effusivity √(κC), which sets how much heat a surface takes up.

| T (K) | κ (W/(m K)) | C (MJ/(m³ K)) | Diffusivity (mm²/s) | Effusivity (W √s/(m² K)) |
| --- | --- | --- | --- | --- |
| 100 | 6.97 | 0.993 | 7.02 | 2630 |
| 300 | 2.36 | 1.79 | 1.32 | 2050 |
| 600 | 1.43 | 1.95 | 0.733 | 1670 |

#### Which phonons carry it

| Frequency (THz) | Particle conductivity at 300 K (mW/(m K)) |
| --- | --- |
| 0.00 to 0.97 | 562.7 |
| 0.97 to 1.94 | 789.5 |
| 1.94 to 2.90 | 347.0 |
| 2.90 to 3.87 | 63.9 |
| 3.87 to 4.84 | 51.1 |
| 4.84 to 5.81 | 44.2 |
| 5.81 to 6.78 | 6.6 |
| 6.78 to 7.75 | 2.6 |
| 7.75 to 8.71 | 2.3 |
| 8.71 to 9.68 | 4.1 |
| 9.68 to 10.65 | 10.9 |
| 10.65 to 11.62 | 9.6 |
| 11.62 to 12.59 | 3.7 |
| 12.59 to 13.56 | 0.0 |
| 13.56 to 14.52 | 0.0 |
| 14.52 to 15.49 | 0.0 |
| 15.49 to 16.46 | 0.0 |
| 16.46 to 17.43 | 0.0 |
| 17.43 to 18.40 | 0.1 |
| 18.40 to 19.37 | 3.4 |

| Mean free path up to (nm) | Share of the particle conductivity |
| --- | --- |
| 0.48 | 0.7% |
| 0.96 | 2.6% |
| 1.9 | 6.5% |
| 3.9 | 11.8% |
| 7.7 | 20.2% |
| 15 | 39.4% |
| 31 | 63.3% |
| 62 | 77.6% |
| 124 | 93.2% |

Walls a distance L apart add a rate of about v/L to each mode. This is the mean conductivity with them, taking the terms between branches as unchanged, beside that of an isotopically pure crystal.

| T (K) | Large crystal | L = 10 nm | L = 30 nm | L = 100 nm | L = 1,000 nm | No isotopes |
| --- | --- | --- | --- | --- | --- | --- |
| 100 | 6.97 | 1.29 | 2.27 | 3.74 | 6.14 | 7.13 |
| 300 | 2.36 | 1.16 | 1.54 | 1.93 | 2.29 | 2.38 |
| 600 | 1.43 | 0.964 | 1.15 | 1.30 | 1.41 | 1.43 |

#### Convergence

At 300 K, as means over directions in W/(m K):

| Run | Wave vectors | Range of the constants (Å) | As particles | Between branches | Total |
| --- | --- | --- | --- | --- | --- |
| Main | 80 | 6.13 | 1.902 | 0.459 | 2.361 |
| Coarser mesh | 36 | 6.13 | 1.826 | 0.432 | 2.258 |
| Coarser mesh and shorter range | 36 | 5.03 | 1.753 | 0.434 | 2.186 |

The potential was tested against r²SCAN+rVV10 (with parallel spins, and U = 2.20 eV on Cr, from the calculation of U) in a cell of 52 atoms of ordering F2-5, at rest and with every atom moved at random by about 0.06 Å along each axis, one way and then the opposite way. The part of the forces that changes sign is harmonic, and the part that keeps its sign is anharmonic.

| Part | DFT's rms force (eV/Å) | The potential's over DFT's, by least squares | Rms miss |
| --- | --- | --- | --- |
| Harmonic | 0.8218 | 0.96 | 5% |
| Anharmonic | 0.1935 | 0.97 | 4% |

The runs' differences give an error bar on the mean at 300 K. Where the finer mesh gives more, what a mesh misses is taken to go as its spacing. The particle part goes as the harmonic constants to the power 3.5, over the square of the cubic ones, and the coherence roughly as the root of the harmonic ones. Scaling each set to match DFT's forces gives the last two rows.

| Source | Arithmetic | Change (W/(m K)) |
| --- | --- | --- |
| Mesh, carried on to an endless one | (2.361 − 2.258)/(∛(80/36) − 1) | 0.338 |
| Range of the constants | 2.186 − 2.258 | −0.072 |
| The potential against DFT, in the particle part | 1.902 × (0.97²/0.96^3.5 − 1) | 0.162 |
| The potential against DFT, in the coherence | 0.459 × (1/√0.96 − 1) | 0.009 |

The root of the sum of their squares is 0.382 W/(m K).

A finite mesh misses the longest sound waves, and relaxation times treat collisions that keep the crystal momentum as if they resisted the flow. Both tend to make the value too low, and leaving out four-phonon scattering and defects makes it too high.

### The polymorph's values

| T (K) | Mean over directions (W/(m K)) | Share from coherence between branches | Spread among orderings |
| --- | --- | --- | --- |
| 100 | 6.92 | 2% | 0.024 |
| 200 | 3.25 | 8% | 0.039 |
| 300 | 2.26 | 15% | 0.040 |
| 600 | 1.35 | 29% | 0.031 |
| 900 | 1.06 | 40% | 0.024 |

At 300 K the mean is 2.3 ± 0.6 W/(m K). That bar is the mean's alone, and covers the mesh and the range of the third-order constants, and the potential's difference from DFT. It doesn't cover the harmonic supercell's size, four-phonon scattering, the shift of frequencies with temperature or defects, which may matter more.

At 300 K ordering F2-1 conducts 3.34, 1.79 and 2.13 W/(m K) along its conventional axes a, b and c. Half of its particle part comes from mean free paths under 20 nm, and grains of 30 nm would bring the average over the orderings down to 1.45 W/(m K).

The error bar is the weighted mean of the orderings' own, which are 0.674 for ordering F2-1 and 0.382 for ordering F2-5. The potential has no spins, so magnetic order, its heat capacity and its coupling to the lattice are left out. For Na in ordering F2-1 41% of the rms force isn't harmonic at 300 K, so that element's motion is rough from there. For Na in ordering F2-5 55% of the rms force isn't harmonic at 600 K, so that element's motion is rough from there. No separate long-range electric term is added to the phonons, so the splitting of longitudinal from transverse optical modes is missing at Γ and rough near it. The values are for a perfect crystal, and assume that the phase survives at each temperature.



Further known sources of error: the mesh of k-points or wave vectors.

## Inelastic neutron scattering of polymorph F2

The phonons here are calculated in the learned interatomic potential that was used for the structure search.

A neutron that creates a phonon loses that phonon's energy, so the scattering at each momentum transfer Q maps the spectrum. For one mode of angular frequency ω and eigenvector e, the strength is |Σ b·exp(−Q·U·Q/2)·(Q·e)/√m|²·(n + 1)·ħ/(2ω). Σ runs over the primitive cell's N atoms, b is the natural element's coherent scattering length in pymatgen's table, U the atom's mean square displacement, m its mass and n the mode's occupation. The dynamical matrix is taken at Q with the atoms' positions in its phases, so e already holds the phase factor through which the atoms interfere. S(Q, E) is the sum of the strengths in an energy bin, averaged over the directions of Q, and divided by N and by the bin's width. Modes under 0.1 THz are left out.

Polymorph F2 is an ensemble of orderings. This covers ordering F2-1 (P1, 26 atoms) and ordering F2-5 (P-1, 52 atoms), which stand for 85% and 15% of its weight at 300 K, each for itself and for any uncalculated orderings that are assigned to it.

### Ordering F2-1

The phonons are the learned potential's, from a supercell of 312 atoms. In each of 40 shells of Q, 0.25 1/Å thick, 100 vectors were drawn at random. The table gives S(Q, E) in thousandths of fm² per meV and atom, averaged over ranges of Q in 1/Å. Empty rows are skipped. Below the optical modes the scattering comes from few of the vectors, and is the least sure. Warming fills the low modes, but its thermal factor also weakens every one-phonon line, so the warm spectrum can lie under the cold one at high energies.

| Energy (meV) | 20 K, Q 0 to 2 | 20 K, Q 2 to 4 | 20 K, Q 4 to 6 | 20 K, Q 6 to 8 | 20 K, Q 8 to 10 | 300 K, Q 2 to 10 |
| --- | --- | --- | --- | --- | --- | --- |
| 0.0 to 2.1 | 0.7 | 38.4 | 146.5 | 170.2 | 154.5 | 755.9 |
| 2.1 to 4.3 | 1.7 | 36.6 | 94.8 | 193.9 | 271.1 | 539.8 |
| 4.3 to 6.4 | 3.4 | 61.8 | 158.1 | 269.4 | 376.0 | 551.8 |
| 6.4 to 8.5 | 5.9 | 77.7 | 190.9 | 337.4 | 509.0 | 554.6 |
| 8.5 to 10.6 | 4.0 | 51.7 | 134.6 | 217.3 | 342.5 | 300.1 |
| 10.6 to 12.8 | 4.9 | 49.9 | 134.9 | 238.5 | 372.2 | 256.7 |
| 12.8 to 14.9 | 8.5 | 78.1 | 202.3 | 370.9 | 550.5 | 339.0 |
| 14.9 to 17.0 | 9.2 | 68.2 | 179.8 | 317.9 | 454.0 | 266.3 |
| 17.0 to 19.1 | 10.4 | 68.9 | 181.7 | 320.4 | 458.5 | 246.6 |
| 19.1 to 21.3 | 6.4 | 42.3 | 101.3 | 172.1 | 280.5 | 134.5 |
| 21.3 to 23.4 | 5.0 | 36.5 | 86.9 | 154.3 | 236.7 | 109.8 |
| 23.4 to 25.5 | 2.8 | 22.5 | 52.9 | 88.2 | 140.5 | 63.8 |
| 25.5 to 27.6 | 1.7 | 13.1 | 35.0 | 61.6 | 96.9 | 42.3 |
| 27.6 to 29.8 | 3.5 | 30.5 | 79.7 | 142.5 | 200.8 | 91.6 |
| 29.8 to 31.9 | 6.6 | 55.9 | 139.4 | 265.0 | 373.4 | 160.1 |
| 31.9 to 34.0 | 6.3 | 40.3 | 94.4 | 180.7 | 269.6 | 107.3 |
| 34.0 to 36.1 | 5.3 | 27.2 | 66.7 | 117.7 | 173.3 | 69.0 |
| 36.1 to 38.3 | 6.2 | 28.3 | 76.1 | 136.7 | 198.8 | 76.9 |
| 38.3 to 40.4 | 2.7 | 11.8 | 31.7 | 59.5 | 84.1 | 31.9 |
| 40.4 to 42.5 | 2.1 | 9.3 | 25.7 | 47.4 | 67.6 | 25.2 |
| 42.5 to 44.7 | 1.8 | 7.6 | 23.7 | 41.4 | 60.9 | 21.9 |
| 44.7 to 46.8 | 1.7 | 6.8 | 20.0 | 35.4 | 52.8 | 18.5 |
| 46.8 to 48.9 | 0.9 | 3.4 | 11.4 | 19.7 | 30.1 | 10.1 |
| 48.9 to 51.0 | 0.0 | 0.2 | 0.6 | 0.4 | 1.6 | 0.4 |
| 72.3 to 74.4 | 0.4 | 2.6 | 6.8 | 12.2 | 18.4 | 6.0 |
| 74.4 to 76.5 | 0.4 | 2.3 | 6.6 | 11.5 | 17.6 | 5.6 |
| 76.5 to 78.7 | 0.2 | 1.1 | 2.8 | 4.6 | 7.5 | 2.6 |
| 78.7 to 80.8 | 0.6 | 3.5 | 8.5 | 16.7 | 24.0 | 8.5 |
| 80.8 to 82.9 | 0.1 | 0.7 | 1.9 | 2.9 | 4.2 | 1.6 |

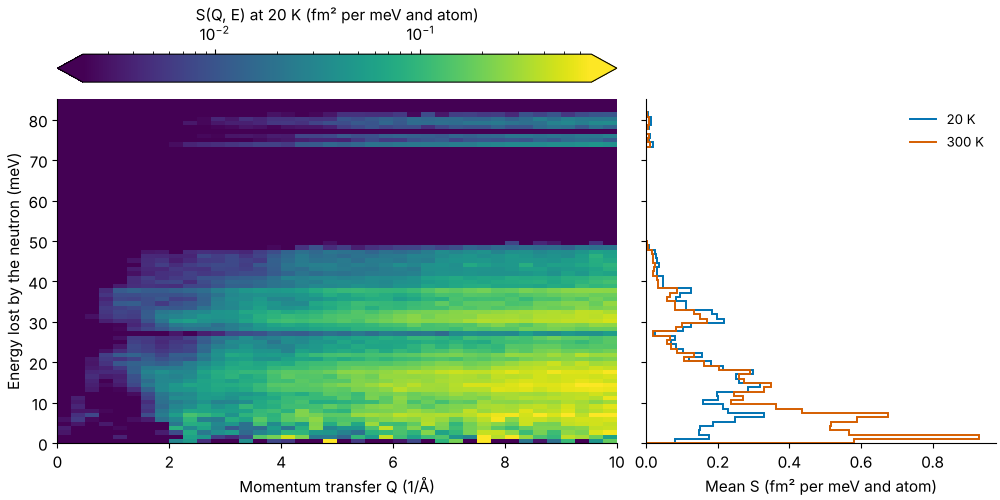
The coherent one-phonon scattering by a powder of ordering F2-1 at 20 K (left, on a logarithmic scale), and its mean over Q from 2 to 10 1/Å at two temperatures (right). The speckle comes from sampling 100 vectors in each shell of Q.

These are the peaks of the mean spectrum at 20 K. A peak is a bin, 1.06 meV wide, that stands over three combined standard errors above the dip between it and any higher one. The search starts after the first bin that lies wholly above 0.1 THz, and at most the ten highest are listed.

| Energy (meV) | THz | S (fm² per meV and atom) | Standard error of S over ten batches of directions |
| --- | --- | --- | --- |
| 6.9 | 1.67 | 0.3299 | ±0.0112 |
| 14.4 | 3.47 | 0.3171 | ±0.0048 |
| 17.5 | 4.24 | 0.2994 | ±0.0039 |
| 21.8 | 5.27 | 0.1558 | ±0.0043 |
| 26.0 | 6.30 | 0.0797 | ±0.0012 |
| 30.3 | 7.33 | 0.2178 | ±0.0038 |
| 37.7 | 9.13 | 0.1247 | ±0.0019 |
| 44.1 | 10.67 | 0.0359 | ±0.0009 |
| 73.9 | 17.87 | 0.0200 | ±0.0005 |
| 79.2 | 19.15 | 0.0143 | ±0.0003 |

### Ordering F2-5

The phonons are the learned potential's, from a supercell of 312 atoms. In each of 40 shells of Q, 0.25 1/Å thick, 100 vectors were drawn at random. The table gives S(Q, E) in thousandths of fm² per meV and atom, averaged over ranges of Q in 1/Å. Empty rows are skipped. Below the optical modes the scattering comes from few of the vectors, and is the least sure. Warming fills the low modes, but its thermal factor also weakens every one-phonon line, so the warm spectrum can lie under the cold one at high energies.

| Energy (meV) | 20 K, Q 0 to 2 | 20 K, Q 2 to 4 | 20 K, Q 4 to 6 | 20 K, Q 6 to 8 | 20 K, Q 8 to 10 | 300 K, Q 2 to 10 |
| --- | --- | --- | --- | --- | --- | --- |
| 0.0 to 2.1 | 0.5 | 30.4 | 67.6 | 81.2 | 205.7 | 515.0 |
| 2.1 to 4.2 | 1.2 | 34.8 | 121.6 | 161.8 | 267.9 | 548.9 |
| 4.2 to 6.2 | 2.6 | 55.0 | 113.4 | 264.4 | 374.7 | 521.5 |
| 6.2 to 8.3 | 6.1 | 85.5 | 202.9 | 347.9 | 592.2 | 611.5 |
| 8.3 to 10.4 | 4.5 | 57.3 | 142.3 | 244.6 | 381.3 | 343.9 |
| 10.4 to 12.5 | 3.8 | 49.5 | 130.4 | 209.6 | 340.0 | 244.5 |
| 12.5 to 14.6 | 8.6 | 79.5 | 197.9 | 356.1 | 528.1 | 334.8 |
| 14.6 to 16.7 | 9.1 | 70.7 | 180.8 | 319.0 | 475.3 | 277.6 |
| 16.7 to 18.7 | 11.1 | 79.2 | 196.4 | 349.2 | 527.6 | 282.5 |
| 18.7 to 20.8 | 6.5 | 44.9 | 107.1 | 185.7 | 290.4 | 145.8 |
| 20.8 to 22.9 | 6.0 | 37.7 | 93.2 | 154.8 | 249.7 | 115.4 |
| 22.9 to 25.0 | 3.4 | 25.4 | 71.0 | 115.4 | 174.9 | 82.0 |
| 25.0 to 27.1 | 2.1 | 16.5 | 43.1 | 71.8 | 118.7 | 51.6 |
| 27.1 to 29.2 | 2.5 | 22.8 | 57.5 | 102.3 | 151.9 | 68.0 |
| 29.2 to 31.2 | 4.9 | 45.1 | 115.7 | 210.7 | 302.9 | 131.8 |
| 31.2 to 33.3 | 7.1 | 47.7 | 119.0 | 228.9 | 310.4 | 133.0 |
| 33.3 to 35.4 | 7.2 | 35.3 | 88.1 | 170.5 | 225.2 | 93.7 |
| 35.4 to 37.5 | 3.1 | 15.8 | 38.6 | 70.1 | 106.4 | 40.7 |
| 37.5 to 39.6 | 4.4 | 20.8 | 55.1 | 100.8 | 145.1 | 55.9 |
| 39.6 to 41.7 | 3.0 | 12.3 | 36.0 | 65.7 | 90.0 | 35.0 |
| 41.7 to 43.7 | 1.3 | 5.8 | 17.9 | 31.5 | 43.1 | 16.5 |
| 43.7 to 45.8 | 1.8 | 7.5 | 23.5 | 42.5 | 63.4 | 22.3 |
| 45.8 to 47.9 | 1.6 | 6.2 | 19.9 | 38.3 | 51.2 | 18.6 |
| 47.9 to 50.0 | 0.2 | 0.9 | 3.3 | 6.0 | 8.0 | 2.8 |
| 72.9 to 75.0 | 0.9 | 5.0 | 13.8 | 23.9 | 37.8 | 12.2 |
| 75.0 to 77.1 | 0.1 | 0.6 | 1.4 | 2.5 | 4.4 | 1.4 |
| 77.1 to 79.1 | 0.6 | 3.7 | 9.1 | 17.9 | 27.2 | 9.3 |
| 79.1 to 81.2 | 0.2 | 1.1 | 3.3 | 5.0 | 7.5 | 2.8 |

These are the peaks of the mean spectrum at 20 K. A peak is a bin, 1.04 meV wide, that stands over three combined standard errors above the dip between it and any higher one. The search starts after the first bin that lies wholly above 0.1 THz, and at most the ten highest are listed.

| Energy (meV) | THz | S (fm² per meV and atom) | Standard error of S over ten batches of directions |
| --- | --- | --- | --- |
| 6.8 | 1.64 | 0.3098 | ±0.0180 |
| 14.1 | 3.40 | 0.3272 | ±0.0022 |
| 17.2 | 4.15 | 0.3143 | ±0.0037 |
| 20.3 | 4.91 | 0.1655 | ±0.0038 |
| 30.7 | 7.43 | 0.1927 | ±0.0021 |
| 34.9 | 8.43 | 0.1411 | ±0.0033 |
| 37.0 | 8.94 | 0.0945 | ±0.0015 |
| 44.3 | 10.70 | 0.0415 | ±0.0007 |
| 46.3 | 11.20 | 0.0357 | ±0.0007 |
| 73.4 | 17.75 | 0.0217 | ±0.0007 |

### Limits

As a test, six supercells were drawn from the harmonic phonons' own distribution of displacements, with zero-point motion. This is the rms force that the harmonic constants miss in them, as a share of the whole, at the first of 100, 300 and 600 K where it passes 40%. A large share need not shift an element's mean frequency much.

| T (K) | All atoms of ordering F2-1 | O | Na | Cl | Cr |
| --- | --- | --- | --- | --- | --- |
| 300 | 22% | 20% | 41% | 22% | 20% |

| T (K) | All atoms of ordering F2-5 | O | Na | Cl | Cr |
| --- | --- | --- | --- | --- | --- |
| 600 | 30% | 27% | 55% | 30% | 29% |

The bars cover the sampling alone. Incoherent scattering, absorption, scattering by several phonons and the modes' widths are left out, as is which Q and E an instrument can reach. For Na in ordering F2-1 41% of the rms force isn't harmonic at 300 K, so that element's motion is rough from there. For Na in ordering F2-5 55% of the rms force isn't harmonic at 600 K, so that element's motion is rough from there. No separate long-range electric term is added to the phonons, so the splitting of longitudinal from transverse optical modes is missing at Γ and rough near it. The potential has no spins, and magnetic scattering is left out.

## Powder patterns and thermal motion of polymorph F2

DFT here is VASP in r²SCAN+rVV10.

The phonons here are calculated in the learned interatomic potential that was used for the structure search.

A powder pattern is how a laboratory would recognise the phase. The lines' places follow from the cell by Bragg's law, λ = 2d sin θ, and their strengths from the structure factor F = Σ f·exp(−2π² g·U·g)·exp(2πi g·r), summed over the atoms. Here g is the reciprocal vector of length 1/d, r an atom's place, U its tensor of mean square displacements, and f its scattering strength. For X-rays f starts at the atomic number and falls with sin θ/λ, and for neutrons it's a fixed length, which doesn't grow with the atomic number. Both come from standard tables for neutral, natural atoms. The wavelength is set to λ = 1.5406 Å (copper Kα₁) throughout.

Polymorph F2 is an ensemble of orderings. Patterns were simulated for ordering F2-1 (P1, 26 atoms) and ordering F2-5 (P-1, 52 atoms), which stand for 85% and 15% of its weight at 300 K, each for itself and for any uncalculated orderings that are assigned to it. The drawn pattern is their sum with those weights. Each is a periodic ordering, so disorder within a crystal isn't included.

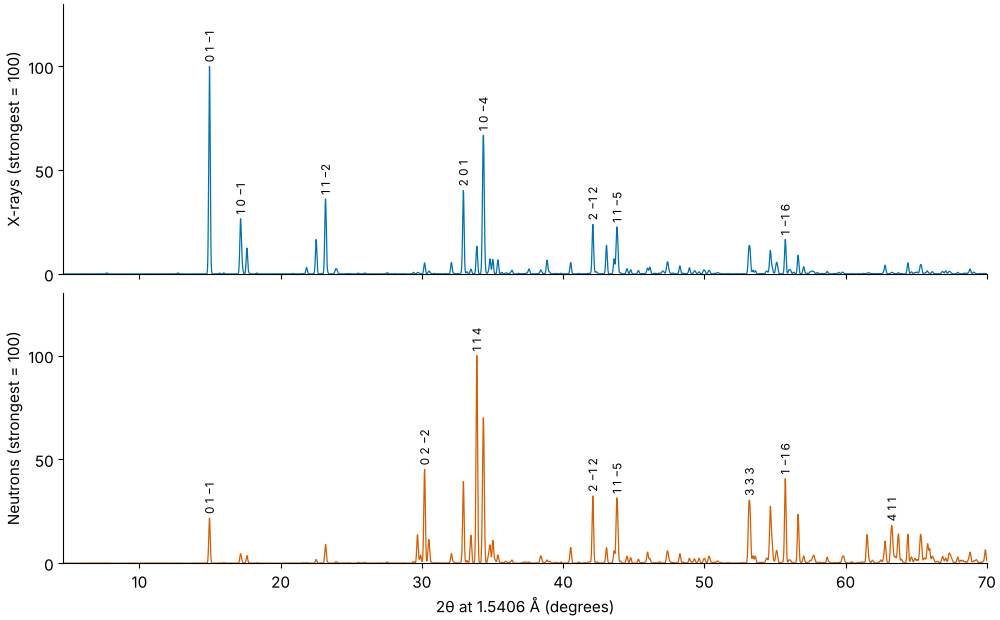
The calculated powder pattern of ordering F2-1 and ordering F2-5, added by their weights as separate crystallites, for X-rays (top) and neutrons (bottom). Lines are given a full width of 0.12°, and some strong peaks are labelled, in the conventional cell of ordering F2-1, by the reflection that adds the most at their top. Every ordering is drawn in its static cell, since not all have an expansion.

### Ordering F2-1

DFT's static cell, in P1, has a = 6.016, b = 8.264 and c = 11.671 Å, with α = 80.3°, β = 88.9° and γ = 70.1°. The thermal strain comes from the learned potential's phonons in twelve strained cells. To first order it is the elastic compliance times Σ E·γ/V, where E is a mode's energy with its zero-point part, γ its Grüneisen tensor and V the volume. At 300 K that gives 0.47%, 1.61% and 0.60% along a, b and c. The cell then has a = 6.045, b = 8.397 and c = 11.741 Å, with α = 81.2°, β = 89.8° and γ = 69.1°, which is 2.3% larger in volume. The fractional coordinates are left as DFT's.

#### Thermal motion

An atom of mass m has U = Σ E·e·e*/(m·ω²), averaged over the mesh's wave vectors and summed over the branches, where E is a mode's energy with its zero-point part and e the atom's part of its eigenvector. These come from the learned potential's harmonic phonons, on a mesh of 12×8×6. A finite mesh misses a little of the longest waves' motion. At 300 K the distinct sites have the following, in Å², with B = 8π²U for the mean.

| Element and Wyckoff letter | x | y | z | Least U | Middle | Greatest | Mean U | B |
| --- | --- | --- | --- | --- | --- | --- | --- | --- |
| O a | 0.4418 | 0.8892 | 0.5515 | 0.0092 | 0.0135 | 0.0198 | 0.0142 | 1.12 |
| O a | 0.1004 | 0.5622 | 0.2232 | 0.0091 | 0.0137 | 0.0196 | 0.0141 | 1.12 |
| Na a | 0.2640 | 0.7069 | 0.6363 | 0.0180 | 0.0285 | 0.0376 | 0.0280 | 2.21 |
| Na a | 0.9078 | 0.3915 | 0.3087 | 0.0185 | 0.0255 | 0.0337 | 0.0259 | 2.05 |
| Cl a | 0.5678 | 0.1646 | 0.4154 | 0.0113 | 0.0135 | 0.0272 | 0.0173 | 1.37 |
| Cl a | 0.9173 | 0.4677 | 0.7658 | 0.0103 | 0.0133 | 0.0274 | 0.0170 | 1.34 |
| Cl a | 0.6003 | 0.3969 | 0.1341 | 0.0112 | 0.0128 | 0.0242 | 0.0161 | 1.27 |
| Cl a | 0.2361 | 0.8311 | 0.0875 | 0.0116 | 0.0138 | 0.0219 | 0.0157 | 1.24 |
| Cl a | 0.5028 | 0.3500 | 0.6511 | 0.0105 | 0.0132 | 0.0241 | 0.0160 | 1.26 |
| Cl a | 0.0449 | 0.2564 | 0.5439 | 0.0109 | 0.0136 | 0.0242 | 0.0162 | 1.28 |
| Cl a | 0.2839 | 0.0375 | 0.7867 | 0.0128 | 0.0134 | 0.0238 | 0.0167 | 1.32 |
| Cl a | 0.8323 | 0.9500 | 0.6905 | 0.0112 | 0.0132 | 0.0250 | 0.0164 | 1.30 |
| Cl a | 0.7607 | 0.1676 | 0.9165 | 0.0113 | 0.0143 | 0.0216 | 0.0157 | 1.24 |
| Cl a | 0.1467 | 0.3000 | 0.0458 | 0.0123 | 0.0136 | 0.0241 | 0.0167 | 1.32 |
| Cl a | 0.3808 | 0.5845 | 0.8802 | 0.0111 | 0.0129 | 0.0233 | 0.0157 | 1.24 |
| Cl a | 0.1474 | 0.0310 | 0.3174 | 0.0108 | 0.0131 | 0.0242 | 0.0160 | 1.27 |
| Cl a | 0.9350 | 0.7154 | 0.4573 | 0.0122 | 0.0133 | 0.0235 | 0.0163 | 1.29 |
| Cl a | 0.8163 | 0.6977 | 0.9812 | 0.0112 | 0.0132 | 0.0230 | 0.0158 | 1.25 |
| Cl a | 0.4768 | 0.6310 | 0.3727 | 0.0114 | 0.0131 | 0.0236 | 0.0160 | 1.27 |
| Cl a | 0.7006 | 0.9221 | 0.2077 | 0.0112 | 0.0130 | 0.0235 | 0.0159 | 1.26 |
| Cr a | 0.5349 | 0.8936 | 0.3979 | 0.0080 | 0.0108 | 0.0163 | 0.0117 | 0.92 |
| Cr a | 0.8904 | 0.2045 | 0.7279 | 0.0081 | 0.0109 | 0.0160 | 0.0117 | 0.92 |
| Cr a | 0.4438 | 0.0878 | 0.6014 | 0.0081 | 0.0110 | 0.0162 | 0.0118 | 0.93 |
| Cr a | 0.7710 | 0.4371 | 0.9544 | 0.0082 | 0.0106 | 0.0165 | 0.0118 | 0.93 |
| Cr a | 0.0925 | 0.7670 | 0.2702 | 0.0079 | 0.0108 | 0.0164 | 0.0117 | 0.92 |
| Cr a | 0.1970 | 0.5650 | 0.0722 | 0.0080 | 0.0107 | 0.0165 | 0.0117 | 0.93 |

| T (K) | Mean U of O | Mean U of Na | Mean U of Cl | Mean U of Cr |
| --- | --- | --- | --- | --- |
| 0 | 0.0036 | 0.0059 | 0.0032 | 0.0020 |
| 100 | 0.0061 | 0.0104 | 0.0063 | 0.0045 |
| 200 | 0.0100 | 0.0185 | 0.0111 | 0.0080 |
| 300 | 0.0142 | 0.0270 | 0.0162 | 0.0117 |
| 400 | 0.0184 | 0.0356 | 0.0214 | 0.0155 |
| 600 | 0.0272 | 0.0531 | 0.0319 | 0.0231 |
| 900 | 0.0404 | 0.0794 | 0.0477 | 0.0345 |

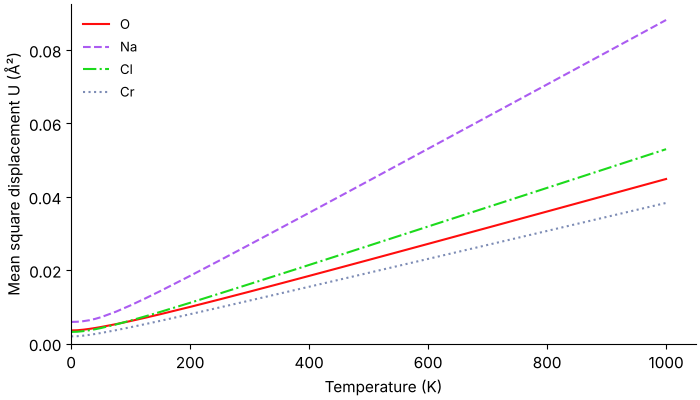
The harmonic mean square displacement along one direction in ordering F2-1, averaged over directions and over each element's atoms. What remains at 0 K is zero-point motion.

#### The strongest X-ray line, worked through

For 0 1 −1, d = 6.0023 Å, so 2θ = 14.75° and sin θ/λ = 0.0833 per Å. Each element's sum is over its atoms in the calculated cell of 26, and holds their phases and thermal factors.

| Element | f (electrons) | Sum, real part | Imaginary part |
| --- | --- | --- | --- |
| O | 7.46 | −1.044 | 1.683 |
| Na | 10.03 | 1.750 | 0.915 |
| Cl | 15.72 | −2.091 | −1.747 |
| Cr | 22.36 | −5.925 | 0.428 |

Adding f times each sum gives |F| = 155.6 electrons. The line's strength is |F|² times the number of equivalent reflections, 2, times the Lorentz and polarisation factor (1 + cos²2θ)/(sin²θ·cos θ) = 118.5. Neutrons have the same form without the factor 1 + cos²2θ.

#### Lines

From 2θ = 3.1° to 70°, 158 distinct reflections reach 1% of the strongest for X-rays or for neutrons. These are the 150 strongest. Reflections that overlap are listed apart.

| h k l | d (Å) | 2θ (°) | Equivalents | X-ray F (electrons) | X-ray strength (strongest = 100) | Neutron F (fm) | Neutron strength (strongest = 100) |
| --- | --- | --- | --- | --- | --- | --- | --- |
| 0 1 −1 | 6.0023 | 14.75 | 2 | 155.6 | 100.0 | 41.3 | 44.4 |
| 1 1 1 | 5.1898 | 17.07 | 2 | 70.1 | 15.1 | 16.4 | 5.3 |
| 1 0 −1 | 5.1825 | 17.10 | 2 | 70.1 | 15.0 | 16.4 | 5.2 |
| 0 1 2 | 5.0471 | 17.56 | 2 | 65.2 | 12.3 | 20.0 | 7.4 |
| 1 0 2 | 3.9347 | 22.58 | 2 | 73.8 | 9.4 | 13.5 | 2.1 |
| 1 −1 0 | 3.9328 | 22.59 | 2 | 72.9 | 9.1 | 13.2 | 2.0 |
| 1 2 0 | 3.9170 | 22.68 | 2 | 89.5 | 13.6 | 24.7 | 6.8 |
| 1 1 −2 | 3.9126 | 22.71 | 2 | 89.5 | 13.6 | 24.9 | 6.9 |
| 0 2 1 | 3.8642 | 23.00 | 2 | 68.5 | 7.8 | 19.4 | 4.1 |
| 0 0 3 | 3.8617 | 23.01 | 2 | 67.4 | 7.5 | 19.0 | 3.9 |
| 1 2 2 | 3.4534 | 25.78 | 2 | 20.2 | 0.5 | 11.3 | 1.1 |
| 1 0 −3 | 3.2703 | 27.25 | 2 | 25.2 | 0.7 | 13.3 | 1.4 |
| 1 1 −3 | 3.0930 | 28.84 | 2 | 29.7 | 0.9 | 15.8 | 1.8 |
| 1 2 −2 | 3.0699 | 29.06 | 2 | 20.9 | 0.4 | 13.3 | 1.2 |
| 2 1 0 | 3.0225 | 29.53 | 2 | 27.6 | 0.7 | 68.3 | 31.5 |
| 0 2 −2 | 3.0011 | 29.75 | 2 | 76.4 | 5.6 | 119.7 | 95.6 |
| 1 2 3 | 2.9420 | 30.36 | 2 | 29.1 | 0.8 | 46.8 | 14.1 |
| −1 1 3 | 2.9380 | 30.40 | 2 | 27.2 | 0.7 | 47.3 | 14.3 |
| 1 3 1 | 2.7695 | 32.30 | 2 | 34.6 | 1.0 | 18.3 | 1.9 |
| 1 3 0 | 2.7513 | 32.52 | 2 | 37.8 | 1.1 | 21.8 | 2.7 |
| 2 0 1 | 2.7058 | 33.08 | 2 | 240.5 | 44.2 | 127.6 | 89.0 |
| 2 2 −1 | 2.6934 | 33.24 | 2 | 59.0 | 2.6 | 107.4 | 62.5 |
| 1 1 4 | 2.6440 | 33.88 | 2 | 94.3 | 6.5 | 131.3 | 90.1 |
| −1 2 2 | 2.6423 | 33.90 | 2 | 93.5 | 6.3 | 130.4 | 88.8 |
| 1 3 2 | 2.6394 | 33.94 | 2 | 254.5 | 46.8 | 138.2 | 99.5 |
| 1 0 −4 | 2.6353 | 33.99 | 2 | 255.9 | 47.1 | 138.7 | 100.0 |
| 2 2 2 | 2.5949 | 34.54 | 2 | 28.6 | 0.6 | 30.3 | 4.6 |
| 1 3 −1 | 2.5929 | 34.56 | 2 | 77.4 | 4.2 | 31.1 | 4.9 |
| 2 0 −2 | 2.5913 | 34.59 | 2 | 27.8 | 0.5 | 28.9 | 4.2 |
| 1 2 −3 | 2.5912 | 34.59 | 2 | 78.7 | 4.3 | 31.3 | 4.9 |
| 0 3 0 | 2.5803 | 34.74 | 2 | 2.9 | 0.0 | 20.1 | 2.0 |
| 0 1 −4 | 2.5788 | 34.76 | 2 | 4.2 | 0.0 | 19.4 | 1.9 |
| 0 2 −3 | 2.5358 | 35.37 | 2 | 18.6 | 0.2 | 16.7 | 1.4 |
| 1 1 −4 | 2.5108 | 35.73 | 2 | 39.8 | 1.0 | 23.2 | 2.6 |
| 2 0 2 | 2.4824 | 36.16 | 2 | 29.9 | 0.6 | 16.4 | 1.2 |
| −1 2 3 | 2.4142 | 37.21 | 2 | 14.2 | 0.1 | 16.1 | 1.1 |
| 2 1 3 | 2.3858 | 37.67 | 2 | 50.1 | 1.4 | 13.0 | 0.7 |
| −2 1 1 | 2.3836 | 37.71 | 2 | 47.9 | 1.3 | 11.6 | 0.6 |
| 2 3 1 | 2.3779 | 37.80 | 2 | 45.2 | 1.2 | 33.0 | 4.7 |
| 2 1 −3 | 2.3745 | 37.86 | 2 | 44.7 | 1.1 | 32.7 | 4.6 |
| 0 3 3 | 2.3268 | 38.67 | 2 | 80.6 | 3.5 | 19.5 | 1.6 |
| 0 1 5 | 2.3258 | 38.68 | 2 | 81.8 | 3.6 | 20.7 | 1.8 |
| 2 −1 1 | 2.2946 | 39.23 | 2 | 34.7 | 0.6 | 19.4 | 1.5 |
| 0 3 −2 | 2.2266 | 40.48 | 2 | 24.5 | 0.3 | 18.7 | 1.3 |
| 1 2 −4 | 2.1998 | 41.00 | 2 | 23.4 | 0.3 | 18.1 | 1.2 |
| 0 2 −4 | 2.1571 | 41.84 | 2 | 26.4 | 0.3 | 17.8 | 1.1 |
| 2 −1 2 | 2.1357 | 42.28 | 2 | 242.1 | 26.0 | 144.8 | 73.3 |
| 2 3 −2 | 2.1236 | 42.54 | 2 | 141.1 | 8.7 | 63.3 | 13.9 |
| 1 0 5 | 2.1032 | 42.97 | 2 | 132.5 | 7.5 | 48.9 | 8.1 |
| −1 3 1 | 2.1029 | 42.97 | 2 | 131.6 | 7.4 | 48.9 | 8.1 |
| 1 4 1 | 2.0986 | 43.07 | 2 | 199.8 | 17.0 | 118.0 | 47.2 |
| 1 1 −5 | 2.0959 | 43.13 | 2 | 198.3 | 16.7 | 117.2 | 46.5 |
| 2 1 −4 | 2.0861 | 43.34 | 2 | 27.6 | 0.3 | 21.4 | 1.5 |
| 1 4 0 | 2.0743 | 43.60 | 2 | 31.1 | 0.4 | 21.1 | 1.5 |
| 0 3 −3 | 2.0008 | 45.29 | 2 | 40.5 | 0.6 | 44.1 | 6.0 |
| 3 2 1 | 1.9766 | 45.87 | 2 | 72.3 | 1.9 | 28.8 | 2.5 |
| 3 1 −1 | 1.9754 | 45.90 | 2 | 72.9 | 2.0 | 29.4 | 2.6 |
| 2 0 4 | 1.9674 | 46.10 | 2 | 59.7 | 1.3 | 33.4 | 3.3 |
| 2 −2 0 | 1.9664 | 46.12 | 2 | 59.8 | 1.3 | 33.0 | 3.3 |
| 2 4 0 | 1.9585 | 46.32 | 2 | 78.1 | 2.2 | 45.6 | 6.2 |
| 2 2 −4 | 1.9563 | 46.38 | 2 | 77.9 | 2.2 | 45.3 | 6.1 |
| 2 3 4 | 1.9387 | 46.82 | 2 | 56.7 | 1.1 | 7.5 | 0.2 |
| −2 1 4 | 1.9356 | 46.90 | 2 | 58.0 | 1.2 | 8.7 | 0.2 |
| 0 4 0 | 1.9352 | 46.91 | 2 | 29.2 | 0.3 | 20.4 | 1.2 |
| 0 4 2 | 1.9321 | 46.99 | 2 | 67.0 | 1.6 | 24.9 | 1.8 |
| 0 0 6 | 1.9309 | 47.02 | 2 | 69.3 | 1.7 | 25.5 | 1.9 |
| 0 3 5 | 1.8824 | 48.31 | 2 | 36.2 | 0.4 | 20.7 | 1.2 |
| 3 1 2 | 1.8805 | 48.36 | 2 | 80.8 | 2.1 | 42.5 | 5.0 |
| 3 0 0 | 1.8796 | 48.39 | 2 | 79.4 | 2.1 | 41.9 | 4.9 |
| 3 3 0 | 1.8744 | 48.53 | 2 | 21.2 | 0.1 | 25.7 | 1.8 |
| 3 2 −2 | 1.8732 | 48.56 | 2 | 21.2 | 0.1 | 25.7 | 1.8 |
| 1 −3 2 | 1.8698 | 48.66 | 2 | 68.4 | 1.5 | 27.9 | 2.1 |
| 1 −2 4 | 1.8697 | 48.66 | 2 | 69.4 | 1.6 | 28.6 | 2.2 |
| 0 4 −1 | 1.8604 | 48.92 | 2 | 43.1 | 0.6 | 32.0 | 2.8 |
| 0 2 −5 | 1.8595 | 48.94 | 2 | 43.6 | 0.6 | 32.6 | 2.9 |
| 2 4 3 | 1.8431 | 49.41 | 2 | 71.2 | 1.6 | 30.8 | 2.5 |
| 2 0 −5 | 1.8400 | 49.50 | 2 | 67.7 | 1.4 | 28.5 | 2.2 |
| 1 2 6 | 1.8257 | 49.91 | 2 | 8.6 | 0.0 | 22.2 | 1.3 |
| −1 3 4 | 1.8248 | 49.94 | 2 | 6.8 | 0.0 | 21.1 | 1.2 |
| 1 4 4 | 1.8244 | 49.95 | 2 | 61.1 | 1.1 | 41.7 | 4.6 |
| −1 1 6 | 1.8222 | 50.01 | 2 | 57.8 | 1.0 | 39.8 | 4.2 |
| 3 0 −2 | 1.8172 | 50.16 | 2 | 36.8 | 0.4 | 23.7 | 1.5 |
| 3 3 3 | 1.7299 | 52.88 | 2 | 209.2 | 11.7 | 148.3 | 52.6 |
| 3 0 −3 | 1.7275 | 52.96 | 2 | 205.9 | 11.3 | 146.3 | 51.1 |
| 0 3 6 | 1.6824 | 54.50 | 2 | 217.2 | 11.8 | 159.1 | 57.7 |
| 2 −2 3 | 1.6728 | 54.84 | 2 | 7.9 | 0.0 | 48.3 | 5.3 |
| 3 2 4 | 1.6643 | 55.14 | 2 | 125.3 | 3.8 | 62.1 | 8.6 |
| 2 4 −3 | 1.6640 | 55.15 | 2 | 212.3 | 11.0 | 144.2 | 46.5 |
| −3 1 2 | 1.6624 | 55.21 | 2 | 124.5 | 3.8 | 61.9 | 8.6 |
| 3 4 2 | 1.6603 | 55.29 | 2 | 87.7 | 1.9 | 32.5 | 2.4 |
| 3 1 −4 | 1.6578 | 55.37 | 2 | 87.7 | 1.9 | 33.8 | 2.5 |
| 1 −4 0 | 1.6563 | 55.43 | 2 | 197.3 | 9.4 | 145.5 | 46.9 |
| 1 −1 6 | 1.6561 | 55.44 | 2 | 200.4 | 9.7 | 147.3 | 48.1 |
| 1 5 0 | 1.6527 | 55.56 | 2 | 8.4 | 0.0 | 53.4 | 6.3 |
| 1 2 −6 | 1.6511 | 55.62 | 2 | 10.4 | 0.0 | 53.0 | 6.2 |
| 2 5 2 | 1.6261 | 56.55 | 2 | 67.7 | 1.1 | 25.5 | 1.4 |
| 2 1 −6 | 1.6236 | 56.65 | 2 | 67.6 | 1.0 | 25.2 | 1.4 |
| 0 4 5 | 1.6202 | 56.78 | 2 | 83.2 | 1.6 | 39.5 | 3.3 |
| 0 2 7 | 1.6197 | 56.80 | 2 | 84.9 | 1.6 | 40.0 | 3.4 |
| 1 5 3 | 1.6139 | 57.02 | 2 | 53.0 | 0.6 | 41.6 | 3.7 |
| 1 0 −7 | 1.6119 | 57.09 | 2 | 54.4 | 0.7 | 42.2 | 3.8 |
| 1 −4 1 | 1.6052 | 57.36 | 2 | 43.3 | 0.4 | 32.8 | 2.3 |
| 2 5 −1 | 1.5810 | 58.32 | 2 | 52.6 | 0.6 | 41.6 | 3.5 |
| 2 3 −5 | 1.5797 | 58.37 | 2 | 51.7 | 0.6 | 40.9 | 3.4 |
| 4 2 0 | 1.5113 | 61.29 | 2 | 42.0 | 0.3 | 30.9 | 1.8 |
| 0 3 7 | 1.5087 | 61.40 | 2 | 36.4 | 0.3 | 24.3 | 1.1 |
| 3 1 5 | 1.5017 | 61.72 | 2 | 32.8 | 0.2 | 97.8 | 18.0 |
| −3 2 1 | 1.5006 | 61.77 | 2 | 34.1 | 0.2 | 97.4 | 17.8 |
| 0 4 −4 | 1.5006 | 61.77 | 2 | 160.9 | 4.9 | 114.0 | 24.4 |
| 3 5 1 | 1.4958 | 61.99 | 2 | 50.3 | 0.5 | 104.2 | 20.3 |
| 3 2 −5 | 1.4938 | 62.08 | 2 | 49.1 | 0.4 | 103.0 | 19.8 |
| 1 −2 6 | 1.4860 | 62.45 | 2 | 35.2 | 0.2 | 26.3 | 1.3 |
| 2 4 6 | 1.4710 | 63.16 | 2 | 25.1 | 0.1 | 56.0 | 5.7 |
| −2 2 6 | 1.4690 | 63.25 | 2 | 25.4 | 0.1 | 56.3 | 5.8 |
| 0 5 4 | 1.4679 | 63.30 | 2 | 39.9 | 0.3 | 97.1 | 17.1 |
| 4 1 1 | 1.4675 | 63.32 | 2 | 35.5 | 0.2 | 101.0 | 18.5 |
| 0 1 8 | 1.4671 | 63.34 | 2 | 41.5 | 0.3 | 98.5 | 17.5 |
| 4 3 −1 | 1.4635 | 63.51 | 2 | 187.1 | 6.2 | 134.1 | 32.4 |
| 4 3 2 | 1.4484 | 64.26 | 2 | 65.0 | 0.7 | 49.4 | 4.3 |
| 4 1 −2 | 1.4471 | 64.32 | 2 | 65.2 | 0.7 | 49.5 | 4.3 |
| 0 5 −2 | 1.4386 | 64.75 | 2 | 57.8 | 0.6 | 40.9 | 2.9 |
| 0 3 −6 | 1.4381 | 64.77 | 2 | 57.9 | 0.6 | 40.9 | 2.9 |
| 2 3 7 | 1.4294 | 65.22 | 2 | 140.2 | 3.3 | 107.0 | 19.9 |
| 2 5 5 | 1.4280 | 65.29 | 2 | 40.7 | 0.3 | 93.8 | 15.2 |
| −2 3 5 | 1.4280 | 65.29 | 2 | 139.8 | 3.3 | 107.0 | 19.8 |
| 3 4 5 | 1.4273 | 65.32 | 2 | 53.2 | 0.5 | 43.7 | 3.3 |
| −2 1 7 | 1.4258 | 65.40 | 2 | 38.7 | 0.2 | 92.1 | 14.7 |
| −3 1 5 | 1.4250 | 65.44 | 2 | 51.4 | 0.4 | 41.5 | 3.0 |
| 1 0 −8 | 1.4214 | 65.63 | 2 | 26.2 | 0.1 | 28.7 | 1.4 |
| 4 2 3 | 1.4097 | 66.25 | 2 | 15.4 | 0.0 | 34.4 | 2.0 |
| 4 0 −1 | 1.4086 | 66.30 | 2 | 13.3 | 0.0 | 32.2 | 1.8 |
| 4 4 1 | 1.4063 | 66.43 | 2 | 57.9 | 0.5 | 48.1 | 3.9 |
| 4 2 −3 | 1.4050 | 66.50 | 2 | 56.5 | 0.5 | 46.2 | 3.6 |
| 1 4 7 | 1.4032 | 66.59 | 2 | 67.3 | 0.7 | 37.7 | 2.4 |
| −1 3 7 | 1.4022 | 66.65 | 2 | 66.0 | 0.7 | 36.4 | 2.2 |
| 2 0 7 | 1.3945 | 67.06 | 2 | 73.8 | 0.9 | 40.1 | 2.7 |
| −2 4 1 | 1.3940 | 67.09 | 2 | 70.2 | 0.8 | 37.7 | 2.4 |
| 3 3 6 | 1.3897 | 67.32 | 2 | 58.4 | 0.5 | 51.9 | 4.5 |
| −3 2 4 | 1.3879 | 67.42 | 2 | 54.7 | 0.5 | 49.3 | 4.0 |
| 3 5 4 | 1.3875 | 67.45 | 2 | 30.1 | 0.1 | 44.1 | 3.2 |
| 3 0 −6 | 1.3851 | 67.58 | 2 | 31.0 | 0.1 | 43.9 | 3.2 |
| −1 5 2 | 1.3847 | 67.60 | 2 | 53.3 | 0.4 | 44.1 | 3.2 |
| 1 0 8 | 1.3846 | 67.61 | 2 | 53.2 | 0.4 | 44.5 | 3.3 |
| 1 6 2 | 1.3829 | 67.70 | 2 | 19.5 | 0.1 | 33.6 | 1.9 |
| 1 1 −8 | 1.3814 | 67.78 | 2 | 20.9 | 0.1 | 34.4 | 2.0 |
| 0 4 −5 | 1.3793 | 67.90 | 2 | 30.7 | 0.1 | 27.1 | 1.2 |
| 1 3 8 | 1.3665 | 68.62 | 2 | 84.2 | 1.1 | 49.4 | 3.9 |
| −1 4 6 | 1.3660 | 68.65 | 2 | 82.5 | 1.0 | 49.0 | 3.9 |
| 2 −3 4 | 1.3471 | 69.75 | 2 | 29.0 | 0.1 | 92.5 | 13.5 |
| 4 4 −2 | 1.3467 | 69.78 | 2 | 111.0 | 1.8 | 70.5 | 7.9 |

### Ordering F2-5

DFT's static cell, in P-1, has a = 8.586, b = 11.443 and c = 11.656 Å, with α = 80.9°, β = 82.5° and γ = 72.1°. No thermal expansion could be calculated for it, so that cell is used, and a warm sample's lines would shift.

#### Thermal motion

An atom of mass m has U = Σ E·e·e*/(m·ω²), averaged over the mesh's wave vectors and summed over the branches, where E is a mode's energy with its zero-point part and e the atom's part of its eigenvector. These come from the learned potential's harmonic phonons, on a mesh of 8×6×6. A finite mesh misses a little of the longest waves' motion. At 300 K the distinct sites have the following, in Å², with B = 8π²U for the mean.

| Element and Wyckoff letter | x | y | z | Least U | Middle | Greatest | Mean U | B |
| --- | --- | --- | --- | --- | --- | --- | --- | --- |
| O i | 0.7372 | 0.1677 | 0.5512 | 0.0089 | 0.0127 | 0.0208 | 0.0141 | 1.12 |
| O i | 0.7367 | 0.8369 | 0.2196 | 0.0089 | 0.0129 | 0.0213 | 0.0144 | 1.14 |
| Na i | 0.2691 | 0.0198 | 0.3603 | 0.0198 | 0.0271 | 0.0346 | 0.0272 | 2.14 |
| Na i | 0.2535 | 0.3526 | 0.6927 | 0.0191 | 0.0274 | 0.0347 | 0.0271 | 2.14 |
| Cl i | 0.0946 | 0.5048 | 0.8734 | 0.0103 | 0.0140 | 0.0229 | 0.0158 | 1.24 |
| Cl i | 0.7131 | 0.4665 | 0.9127 | 0.0101 | 0.0137 | 0.0243 | 0.0160 | 1.27 |
| Cl i | 0.0819 | 0.5534 | 0.3545 | 0.0103 | 0.0137 | 0.0246 | 0.0162 | 1.28 |
| Cl i | 0.8921 | 0.8237 | 0.4543 | 0.0113 | 0.0141 | 0.0227 | 0.0160 | 1.27 |
| Cl i | 0.1110 | 0.8356 | 0.2125 | 0.0114 | 0.0141 | 0.0236 | 0.0164 | 1.29 |
| Cl i | 0.4288 | 0.6069 | 0.3126 | 0.0108 | 0.0135 | 0.0228 | 0.0157 | 1.24 |
| Cl i | 0.2073 | 0.6159 | 0.5860 | 0.0108 | 0.0126 | 0.0245 | 0.0159 | 1.26 |
| Cl i | 0.2304 | 0.2884 | 0.2393 | 0.0100 | 0.0128 | 0.0252 | 0.0160 | 1.26 |
| Cl i | 0.9313 | 0.7736 | 0.9809 | 0.0111 | 0.0143 | 0.0234 | 0.0162 | 1.28 |
| Cl i | 0.0625 | 0.8942 | 0.6854 | 0.0109 | 0.0135 | 0.0253 | 0.0166 | 1.31 |
| Cl i | 0.5938 | 0.9944 | 0.8725 | 0.0112 | 0.0134 | 0.0243 | 0.0163 | 1.29 |
| Cl i | 0.2115 | 0.9469 | 0.9168 | 0.0113 | 0.0132 | 0.0249 | 0.0165 | 1.30 |
| Cl i | 0.5865 | 0.0577 | 0.3681 | 0.0116 | 0.0135 | 0.0233 | 0.0161 | 1.27 |
| Cl i | 0.4092 | 0.3326 | 0.4606 | 0.0107 | 0.0136 | 0.0232 | 0.0158 | 1.25 |
| Cl i | 0.6034 | 0.3306 | 0.2077 | 0.0112 | 0.0137 | 0.0233 | 0.0161 | 1.27 |
| Cl i | 0.4160 | 0.2756 | 0.9560 | 0.0124 | 0.0143 | 0.0229 | 0.0165 | 1.31 |
| Cr i | 0.8287 | 0.2748 | 0.6023 | 0.0077 | 0.0106 | 0.0160 | 0.0114 | 0.90 |
| Cr i | 0.3426 | 0.4410 | 0.2761 | 0.0077 | 0.0105 | 0.0170 | 0.0118 | 0.93 |
| Cr i | 0.1707 | 0.3836 | 0.0501 | 0.0079 | 0.0107 | 0.0167 | 0.0118 | 0.93 |
| Cr i | 0.3143 | 0.7773 | 0.6014 | 0.0078 | 0.0105 | 0.0161 | 0.0115 | 0.91 |
| Cr i | 0.8352 | 0.9417 | 0.2675 | 0.0078 | 0.0109 | 0.0162 | 0.0116 | 0.92 |
| Cr i | 0.6787 | 0.8942 | 0.0686 | 0.0078 | 0.0107 | 0.0168 | 0.0118 | 0.93 |

| T (K) | Mean U of O | Mean U of Na | Mean U of Cl | Mean U of Cr |
| --- | --- | --- | --- | --- |
| 0 | 0.0036 | 0.0060 | 0.0031 | 0.0019 |
| 100 | 0.0062 | 0.0105 | 0.0063 | 0.0044 |
| 200 | 0.0101 | 0.0185 | 0.0111 | 0.0080 |
| 300 | 0.0143 | 0.0271 | 0.0161 | 0.0116 |
| 400 | 0.0186 | 0.0358 | 0.0213 | 0.0154 |
| 600 | 0.0274 | 0.0534 | 0.0317 | 0.0229 |
| 900 | 0.0408 | 0.0798 | 0.0474 | 0.0343 |

#### The strongest X-ray line, worked through

For 1 1 −1, d = 5.9230 Å, so 2θ = 14.95° and sin θ/λ = 0.0844 per Å. Each element's sum is over its atoms in the calculated cell of 52, and holds their phases and thermal factors.

| Element | f (electrons) | Sum, real part | Imaginary part |
| --- | --- | --- | --- |
| O | 7.45 | −2.404 | 0.000 |
| Na | 10.02 | 3.467 | 0.000 |
| Cl | 15.69 | −3.850 | 0.000 |
| Cr | 22.32 | −11.879 | 0.000 |

Adding f times each sum gives |F| = 308.7 electrons. The line's strength is |F|² times the number of equivalent reflections, 2, times the Lorentz and polarisation factor (1 + cos²2θ)/(sin²θ·cos θ) = 115.3. Neutrons have the same form without the factor 1 + cos²2θ.

#### Lines

From 2θ = 3.1° to 70°, 162 distinct reflections reach 1% of the strongest for X-rays or for neutrons. These are the 150 strongest. Reflections that overlap are listed apart.

| h k l | d (Å) | 2θ (°) | Equivalents | X-ray F (electrons) | X-ray strength (strongest = 100) | Neutron F (fm) | Neutron strength (strongest = 100) |
| --- | --- | --- | --- | --- | --- | --- | --- |
| 1 1 −1 | 5.9230 | 14.95 | 2 | 308.7 | 100.0 | 81.4 | 40.1 |
| 0 2 1 | 5.1390 | 17.24 | 2 | 138.5 | 15.0 | 32.5 | 4.8 |
| 1 −1 1 | 5.1243 | 17.29 | 2 | 138.1 | 14.9 | 32.2 | 4.7 |
| 1 1 2 | 5.0230 | 17.64 | 2 | 129.6 | 12.6 | 39.4 | 6.8 |
| 2 0 0 | 4.0683 | 21.83 | 2 | 149.5 | 10.8 | 27.6 | 2.2 |
| −1 1 2 | 4.0644 | 21.85 | 2 | 151.1 | 11.0 | 28.4 | 2.3 |
| 2 2 1 | 3.8403 | 23.14 | 2 | 135.6 | 7.8 | 31.9 | 2.6 |
| 0 0 3 | 3.8215 | 23.26 | 2 | 131.2 | 7.3 | 29.3 | 2.2 |
| 1 3 0 | 3.7215 | 23.89 | 2 | 179.6 | 12.9 | 50.4 | 6.2 |
| 0 2 −2 | 3.7074 | 23.98 | 2 | 182.3 | 13.1 | 52.1 | 6.5 |
| 1 0 3 | 3.5825 | 24.83 | 2 | 55.1 | 1.1 | 35.0 | 2.7 |
| 1 −1 3 | 3.1751 | 28.08 | 2 | 51.8 | 0.8 | 26.8 | 1.3 |
| 1 −3 0 | 2.9846 | 29.91 | 2 | 66.8 | 1.1 | 175.9 | 48.8 |
| 2 2 −2 | 2.9615 | 30.15 | 2 | 144.9 | 5.1 | 236.8 | 87.2 |
| 0 2 −3 | 2.9512 | 30.26 | 2 | 46.4 | 0.5 | 30.9 | 1.5 |
| 1 3 3 | 2.9246 | 30.54 | 2 | 94.6 | 2.1 | 63.4 | 6.1 |
| 2 0 3 | 2.9164 | 30.63 | 2 | 95.3 | 2.1 | 62.3 | 5.9 |
| 0 3 3 | 2.8005 | 31.93 | 2 | 32.0 | 0.2 | 35.2 | 1.7 |
| 3 2 1 | 2.7941 | 32.01 | 2 | 40.2 | 0.3 | 37.3 | 1.9 |
| −2 2 1 | 2.7868 | 32.09 | 2 | 419.1 | 37.4 | 205.5 | 58.4 |
| 3 1 2 | 2.6767 | 33.45 | 2 | 199.4 | 7.7 | 269.7 | 93.2 |
| 0 2 4 | 2.6734 | 33.49 | 2 | 201.1 | 7.8 | 271.5 | 94.2 |
| 1 4 −1 | 2.6439 | 33.88 | 2 | 66.2 | 0.8 | 48.1 | 2.9 |
| 2 3 −2 | 2.6035 | 34.42 | 2 | 55.6 | 0.6 | 37.9 | 1.7 |
| 2 4 2 | 2.5741 | 34.83 | 2 | 514.1 | 47.1 | 287.1 | 98.0 |
| 0 4 2 | 2.5695 | 34.89 | 2 | 12.7 | 0.0 | 56.8 | 3.8 |
| 2 −2 2 | 2.5622 | 34.99 | 2 | 8.7 | 0.0 | 53.4 | 3.4 |
| 1 −1 4 | 2.5601 | 35.02 | 2 | 518.3 | 47.3 | 291.5 | 100.0 |
| 0 4 −1 | 2.5585 | 35.04 | 2 | 60.4 | 0.6 | 179.6 | 37.9 |
| 3 3 0 | 2.5567 | 35.07 | 2 | 0.5 | 0.0 | 41.1 | 2.0 |
| 1 1 −4 | 2.5456 | 35.23 | 2 | 5.5 | 0.0 | 37.0 | 1.6 |
| 2 4 −1 | 2.4727 | 36.30 | 2 | 123.0 | 2.5 | 25.1 | 0.7 |
| 0 3 −3 | 2.4716 | 36.32 | 2 | 96.3 | 1.5 | 68.9 | 5.2 |
| 1 3 −3 | 2.4660 | 36.40 | 2 | 122.8 | 2.4 | 24.8 | 0.7 |
| −1 3 3 | 2.4376 | 36.84 | 2 | 90.1 | 1.3 | 11.3 | 0.1 |
| −3 1 1 | 2.3850 | 37.69 | 2 | 64.8 | 0.6 | 35.6 | 1.3 |
| 3 3 3 | 2.3164 | 38.85 | 2 | 158.7 | 3.5 | 32.8 | 1.0 |
| 1 1 5 | 2.3081 | 38.99 | 2 | 165.0 | 3.8 | 38.6 | 1.4 |
| 1 −4 1 | 2.2781 | 39.53 | 2 | 65.1 | 0.6 | 48.4 | 2.2 |
| 3 4 0 | 2.2766 | 39.55 | 2 | 64.3 | 0.6 | 37.8 | 1.4 |
| 1 −2 4 | 2.2762 | 39.56 | 2 | 52.3 | 0.4 | 36.7 | 1.3 |
| 2 3 −3 | 2.2623 | 39.81 | 2 | 72.1 | 0.7 | 54.3 | 2.7 |
| 2 5 1 | 2.2268 | 40.48 | 2 | 122.4 | 1.9 | 87.5 | 6.9 |
| −3 1 2 | 2.2235 | 40.54 | 2 | 534.1 | 36.4 | 322.6 | 93.9 |
| 0 5 1 | 2.1729 | 41.53 | 2 | 80.9 | 0.8 | 62.6 | 3.4 |
| 3 4 −1 | 2.1604 | 41.78 | 2 | 80.4 | 0.8 | 62.4 | 3.3 |
| 4 2 1 | 2.1389 | 42.22 | 2 | 232.2 | 6.3 | 66.8 | 3.7 |
| −1 1 5 | 2.1323 | 42.35 | 2 | 235.7 | 6.4 | 69.7 | 4.1 |
| 3 −2 2 | 2.0522 | 44.09 | 2 | 66.4 | 0.5 | 39.1 | 1.2 |
| 4 0 0 | 2.0341 | 44.50 | 2 | 115.5 | 1.4 | 59.9 | 2.7 |
| 3 5 1 | 2.0331 | 44.53 | 2 | 362.9 | 13.6 | 206.5 | 32.6 |
| −2 2 4 | 2.0322 | 44.55 | 2 | 116.7 | 1.4 | 61.1 | 2.9 |
| 0 2 −5 | 2.0220 | 44.79 | 2 | 368.4 | 13.8 | 211.7 | 33.9 |
| 3 5 0 | 1.9998 | 45.31 | 2 | 55.4 | 0.3 | 39.1 | 1.1 |
| 1 5 −2 | 1.9989 | 45.33 | 2 | 331.4 | 10.9 | 174.0 | 22.5 |
| 2 −3 3 | 1.9887 | 45.58 | 2 | 69.3 | 0.5 | 58.1 | 2.5 |
| 1 2 −5 | 1.9773 | 45.86 | 2 | 78.6 | 0.6 | 64.7 | 3.0 |
| 3 3 −3 | 1.9743 | 45.93 | 2 | 55.0 | 0.3 | 77.8 | 4.4 |
| 2 −4 1 | 1.9506 | 46.52 | 2 | 110.2 | 1.1 | 23.6 | 0.4 |
| 1 5 4 | 1.9248 | 47.18 | 2 | 112.3 | 1.1 | 18.7 | 0.2 |
| 4 4 2 | 1.9202 | 47.30 | 2 | 128.8 | 1.5 | 41.0 | 1.2 |
| 3 −1 4 | 1.9186 | 47.34 | 2 | 113.8 | 1.2 | 21.9 | 0.3 |
| −2 4 2 | 1.9145 | 47.45 | 2 | 164.3 | 2.4 | 82.4 | 4.6 |
| 3 −3 0 | 1.9133 | 47.48 | 2 | 166.4 | 2.5 | 84.3 | 4.9 |
| 0 0 6 | 1.9108 | 47.55 | 2 | 134.0 | 1.6 | 46.1 | 1.5 |
| 4 2 −2 | 1.9031 | 47.75 | 2 | 138.1 | 1.7 | 50.9 | 1.8 |
| 3 1 −4 | 1.9004 | 47.83 | 2 | 138.7 | 1.7 | 50.9 | 1.8 |
| 2 6 0 | 1.8608 | 48.91 | 2 | 147.7 | 1.8 | 88.1 | 5.1 |
| 0 4 −4 | 1.8537 | 49.11 | 2 | 147.3 | 1.8 | 87.3 | 4.9 |
| 3 5 4 | 1.7992 | 50.70 | 2 | 121.1 | 1.1 | 85.1 | 4.4 |
| 2 6 3 | 1.7967 | 50.77 | 2 | 137.9 | 1.5 | 52.3 | 1.7 |
| 2 0 6 | 1.7912 | 50.94 | 2 | 118.9 | 1.1 | 81.0 | 4.0 |
| 2 −2 5 | 1.7879 | 51.04 | 2 | 137.8 | 1.4 | 53.4 | 1.7 |
| 3 4 5 | 1.7828 | 51.20 | 2 | 86.4 | 0.6 | 74.7 | 3.4 |
| 4 0 −3 | 1.7334 | 52.77 | 2 | 64.4 | 0.3 | 45.8 | 1.2 |
| 3 6 3 | 1.7161 | 53.34 | 2 | 66.0 | 0.3 | 53.7 | 1.6 |
| 0 6 3 | 1.7130 | 53.45 | 2 | 391.9 | 10.5 | 270.6 | 41.2 |
| 3 −3 3 | 1.7081 | 53.61 | 2 | 392.7 | 10.5 | 272.9 | 41.7 |
| −1 5 4 | 1.6860 | 54.37 | 2 | 311.4 | 6.4 | 188.0 | 19.3 |
| 4 −2 2 | 1.6837 | 54.45 | 2 | 309.3 | 6.3 | 187.6 | 19.2 |
| 5 3 0 | 1.6793 | 54.61 | 2 | 395.6 | 10.2 | 286.7 | 44.6 |
| 3 3 6 | 1.6743 | 54.78 | 2 | 436.0 | 12.3 | 319.4 | 55.1 |
| 2 0 −6 | 1.6737 | 54.80 | 2 | 404.8 | 10.6 | 295.7 | 47.2 |
| 3 −4 1 | 1.6594 | 55.32 | 2 | 57.8 | 0.2 | 51.0 | 1.4 |
| 4 1 5 | 1.6531 | 55.55 | 2 | 40.7 | 0.1 | 50.0 | 1.3 |
| 1 2 7 | 1.6496 | 55.67 | 2 | 46.8 | 0.1 | 55.3 | 1.6 |
| 3 2 −5 | 1.6467 | 55.78 | 2 | 58.7 | 0.2 | 50.9 | 1.4 |
| 5 3 −1 | 1.6272 | 56.51 | 2 | 82.0 | 0.4 | 64.0 | 2.1 |
| 4 4 5 | 1.6133 | 57.04 | 2 | 161.3 | 1.5 | 68.3 | 2.4 |
| 2 2 7 | 1.6091 | 57.20 | 2 | 167.9 | 1.6 | 72.1 | 2.6 |
| 4 6 0 | 1.6014 | 57.50 | 2 | 9.0 | 0.0 | 124.7 | 7.8 |
| 1 3 −6 | 1.5939 | 57.80 | 2 | 8.9 | 0.0 | 127.1 | 8.0 |
| 0 1 −7 | 1.5902 | 57.95 | 2 | 53.8 | 0.2 | 48.3 | 1.2 |
| −1 6 3 | 1.5780 | 58.44 | 2 | 69.2 | 0.3 | 59.4 | 1.7 |
| 2 6 −3 | 1.5717 | 58.69 | 2 | 382.4 | 8.1 | 262.0 | 33.3 |
| 5 4 −1 | 1.5688 | 58.81 | 2 | 87.7 | 0.4 | 75.5 | 2.8 |
| 2 7 −1 | 1.5573 | 59.29 | 2 | 45.6 | 0.1 | 55.0 | 1.4 |
| 5 −1 1 | 1.5435 | 59.88 | 2 | 18.8 | 0.0 | 146.7 | 10.1 |
| −2 4 5 | 1.5434 | 59.88 | 2 | 19.9 | 0.0 | 149.5 | 10.5 |
| 0 7 2 | 1.5390 | 60.07 | 2 | 61.3 | 0.2 | 62.8 | 1.8 |
| 2 −1 7 | 1.5028 | 61.67 | 2 | 92.7 | 0.4 | 85.4 | 3.3 |
| 3 7 −1 | 1.5024 | 61.69 | 2 | 88.1 | 0.4 | 60.9 | 1.7 |
| 1 5 −5 | 1.4976 | 61.91 | 2 | 79.9 | 0.3 | 50.9 | 1.2 |
| 2 −6 0 | 1.4923 | 62.15 | 2 | 166.9 | 1.4 | 59.5 | 1.6 |
| −3 5 1 | 1.4849 | 62.50 | 2 | 68.8 | 0.2 | 199.4 | 17.6 |
| 4 4 −4 | 1.4808 | 62.69 | 2 | 322.0 | 4.9 | 228.8 | 23.0 |
| 2 5 −5 | 1.4629 | 63.54 | 2 | 49.1 | 0.1 | 63.1 | 1.7 |
| 2 6 6 | 1.4623 | 63.58 | 2 | 30.7 | 0.0 | 140.4 | 8.5 |
| 5 5 4 | 1.4606 | 63.66 | 2 | 72.9 | 0.2 | 188.5 | 15.3 |
| 4 0 6 | 1.4582 | 63.77 | 2 | 28.3 | 0.0 | 140.6 | 8.5 |
| 1 1 8 | 1.4544 | 63.96 | 2 | 78.1 | 0.3 | 199.1 | 16.9 |
| 1 6 6 | 1.4529 | 64.04 | 2 | 77.2 | 0.3 | 55.5 | 1.3 |
| 1 5 7 | 1.4357 | 64.90 | 2 | 244.0 | 2.6 | 172.8 | 12.5 |
| 5 1 5 | 1.4348 | 64.94 | 2 | 246.0 | 2.7 | 174.4 | 12.7 |
| −1 7 2 | 1.4318 | 65.10 | 2 | 138.4 | 0.8 | 103.5 | 4.5 |
| 2 7 5 | 1.4318 | 65.10 | 2 | 72.0 | 0.2 | 88.4 | 3.3 |
| 3 −5 2 | 1.4292 | 65.23 | 2 | 141.8 | 0.9 | 107.2 | 4.8 |
| 2 8 1 | 1.4289 | 65.25 | 2 | 87.4 | 0.3 | 194.6 | 15.7 |
| 5 6 3 | 1.4289 | 65.25 | 2 | 88.8 | 0.3 | 101.8 | 4.3 |
| 6 2 1 | 1.4283 | 65.27 | 2 | 141.7 | 0.9 | 67.1 | 1.9 |
| −2 2 7 | 1.4250 | 65.44 | 2 | 149.8 | 1.0 | 75.6 | 2.4 |
| 1 −5 5 | 1.4231 | 65.54 | 2 | 88.3 | 0.3 | 198.1 | 16.2 |
| 5 5 −2 | 1.4222 | 65.59 | 2 | 107.1 | 0.5 | 76.0 | 2.4 |
| 3 3 −6 | 1.4184 | 65.79 | 2 | 105.1 | 0.5 | 72.6 | 2.2 |
| 1 −7 1 | 1.4120 | 66.12 | 2 | 377.6 | 6.1 | 281.3 | 32.2 |
| 4 7 −1 | 1.4087 | 66.30 | 2 | 30.8 | 0.0 | 53.7 | 1.2 |
| 3 7 5 | 1.4042 | 66.54 | 2 | 34.1 | 0.0 | 147.6 | 8.8 |
| 0 6 6 | 1.4003 | 66.75 | 2 | 114.2 | 0.5 | 103.5 | 4.3 |
| 5 −1 4 | 1.3981 | 66.87 | 2 | 116.6 | 0.6 | 103.6 | 4.3 |
| 3 −1 7 | 1.3978 | 66.88 | 2 | 41.6 | 0.1 | 159.5 | 10.2 |
| 6 4 2 | 1.3971 | 66.92 | 2 | 106.4 | 0.5 | 85.5 | 2.9 |
| 3 5 7 | 1.3964 | 66.96 | 2 | 128.2 | 0.7 | 65.3 | 1.7 |
| −4 4 2 | 1.3934 | 67.12 | 2 | 46.1 | 0.1 | 59.5 | 1.4 |
| −1 1 8 | 1.3917 | 67.21 | 2 | 103.3 | 0.4 | 80.3 | 2.6 |
| 0 5 7 | 1.3912 | 67.24 | 2 | 59.2 | 0.1 | 58.2 | 1.3 |
| 6 3 3 | 1.3906 | 67.28 | 2 | 61.7 | 0.2 | 58.1 | 1.3 |
| 5 1 −4 | 1.3863 | 67.51 | 2 | 68.7 | 0.2 | 196.2 | 15.2 |
| 6 2 3 | 1.3863 | 67.51 | 2 | 72.0 | 0.2 | 55.7 | 1.2 |
| 5 3 6 | 1.3663 | 68.64 | 2 | 168.6 | 1.1 | 100.5 | 3.9 |
| 2 4 8 | 1.3653 | 68.70 | 2 | 169.8 | 1.1 | 99.5 | 3.8 |
| 0 8 1 | 1.3609 | 68.95 | 2 | 93.4 | 0.3 | 75.1 | 2.2 |
| 2 −6 3 | 1.3578 | 69.12 | 2 | 84.9 | 0.3 | 64.6 | 1.6 |
| 6 0 0 | 1.3561 | 69.23 | 2 | 59.3 | 0.1 | 171.3 | 11.2 |
| 2 8 4 | 1.3554 | 69.27 | 2 | 47.9 | 0.1 | 78.6 | 2.4 |
| −3 3 6 | 1.3548 | 69.30 | 2 | 61.7 | 0.1 | 174.7 | 11.7 |
| 5 7 2 | 1.3518 | 69.48 | 2 | 35.6 | 0.0 | 66.4 | 1.7 |
| 6 4 −1 | 1.3513 | 69.51 | 2 | 169.8 | 1.1 | 91.2 | 3.2 |
| 3 −3 6 | 1.3493 | 69.63 | 2 | 55.1 | 0.1 | 87.8 | 2.9 |
| 3 1 −7 | 1.3472 | 69.75 | 2 | 173.9 | 1.1 | 94.2 | 3.4 |
| 0 2 −8 | 1.3443 | 69.92 | 2 | 37.0 | 0.1 | 67.8 | 1.7 |

### Limits

As a test, six supercells were drawn from the harmonic phonons' own distribution of displacements, with zero-point motion. This is the rms force that the harmonic constants miss in them, as a share of the whole, at the first of 100, 300 and 600 K where it passes 40%. A large share need not shift an element's mean frequency much.

| T (K) | All atoms of ordering F2-1 | O | Na | Cl | Cr |
| --- | --- | --- | --- | --- | --- |
| 300 | 22% | 20% | 41% | 22% | 20% |

| T (K) | All atoms of ordering F2-5 | O | Na | Cl | Cr |
| --- | --- | --- | --- | --- | --- |
| 600 | 30% | 27% | 55% | 30% | 29% |

Texture, absorption, anomalous scattering and diffuse scattering are left out. No thermal expansion could be calculated for ordering F2-5, so its cell is the static one, and a warm sample's lines would shift. Each ordering is periodic, so lines that come only from its order would be weaker, broader or absent in a disordered sample. The neutron pattern is the nuclei's alone, with no magnetic lines. For Na in ordering F2-1 41% of the rms force isn't harmonic at 300 K, so that element's motion is rough from there. For Na in ordering F2-5 55% of the rms force isn't harmonic at 600 K, so that element's motion is rough from there. No separate long-range electric term is added to the phonons, so the splitting of longitudinal from transverse optical modes is missing at Γ and rough near it.

## Local structure and the atoms' vibrations of polymorph F2

The phonons here are calculated in the learned interatomic potential that was used for the structure search.

Total scattering and X-ray absorption fine structure see distances between atoms, blurred by vibration. Neighbours tend to move together, so the blur is less than their separate motions would give. For two atoms joined by the unit vector d, the mean square relative displacement is σ² = d·U₁·d + d·U₂·d − 2⟨(d·u₁)(d·u₂)⟩, where U is an atom's own mean square displacement and the last term is summed over all the phonons with their phases.

Polymorph F2 is an ensemble of orderings. This covers ordering F2-1 (P1, 26 atoms) and ordering F2-5 (P-1, 52 atoms), which stand for 85% and 15% of its weight at 300 K, each for itself and for any uncalculated orderings that are assigned to it.

### Ordering F2-1

The phonons are the learned potential's, from a supercell of 312 atoms and a mesh of 12×8×6 wave vectors. Distances are those of its static structure, with no thermal expansion.

#### Near contacts

Each row is a set of contacts that symmetry makes equal, in the first shell of its two elements. Two elements are listed if their shortest distance is within 1.25 times the larger of their nearest-neighbour distances. A shell ends at the widest gap in their distances that begins within 1.35 times the shortest. σ² is in Å². The last column is the share of the two atoms' separate motion at 300 K that their moving together removes.

| Pair | Length (Å) | In the primitive cell | σ² at 20 K | σ² at 100 K | σ² at 200 K | σ² at 300 K | σ² at 450 K | σ² at 600 K | Correlation |
| --- | --- | --- | --- | --- | --- | --- | --- | --- | --- |
| Na–O | 2.211 | 1 | 0.0049 | 0.0053 | 0.0066 | 0.0085 | 0.0117 | 0.0151 | 75% |
| Na–O | 2.221 | 1 | 0.0050 | 0.0053 | 0.0068 | 0.0087 | 0.0120 | 0.0154 | 74% |
| Cl–O | 2.822 | 1 | 0.0037 | 0.0039 | 0.0046 | 0.0057 | 0.0077 | 0.0098 | 81% |
| Cl–O | 2.837 | 1 | 0.0038 | 0.0040 | 0.0048 | 0.0060 | 0.0081 | 0.0103 | 80% |
| Cl–O | 3.091 | 1 | 0.0055 | 0.0062 | 0.0085 | 0.0114 | 0.0161 | 0.0210 | 67% |
| Cl–O | 3.091 | 1 | 0.0053 | 0.0061 | 0.0085 | 0.0114 | 0.0162 | 0.0211 | 57% |
| Cl–O | 3.094 | 1 | 0.0054 | 0.0061 | 0.0083 | 0.0111 | 0.0157 | 0.0205 | 67% |
| Cl–O | 3.096 | 1 | 0.0053 | 0.0061 | 0.0084 | 0.0113 | 0.0160 | 0.0209 | 58% |
| Cl–O | 3.104 | 1 | 0.0054 | 0.0061 | 0.0085 | 0.0114 | 0.0161 | 0.0210 | 58% |
| Cl–O | 3.136 | 1 | 0.0056 | 0.0065 | 0.0090 | 0.0123 | 0.0174 | 0.0228 | 63% |
| Cl–O | 3.141 | 1 | 0.0055 | 0.0063 | 0.0088 | 0.0119 | 0.0170 | 0.0222 | 55% |
| Cl–O | 3.143 | 1 | 0.0056 | 0.0063 | 0.0088 | 0.0119 | 0.0169 | 0.0221 | 64% |
| Cl–O | 3.170 | 1 | 0.0047 | 0.0056 | 0.0079 | 0.0107 | 0.0151 | 0.0197 | 51% |
| Cl–O | 3.180 | 1 | 0.0049 | 0.0059 | 0.0085 | 0.0116 | 0.0165 | 0.0215 | 52% |
| Cl–O | 3.191 | 1 | 0.0049 | 0.0059 | 0.0085 | 0.0115 | 0.0164 | 0.0214 | 54% |
| Cl–O | 3.193 | 1 | 0.0048 | 0.0057 | 0.0082 | 0.0111 | 0.0158 | 0.0206 | 51% |
| Cr–O | 1.832 | 1 | 0.0022 | 0.0022 | 0.0023 | 0.0025 | 0.0030 | 0.0036 | 88% |
| Cr–O | 1.841 | 1 | 0.0023 | 0.0023 | 0.0024 | 0.0026 | 0.0031 | 0.0038 | 88% |
| Cr–O | 1.845 | 1 | 0.0023 | 0.0023 | 0.0024 | 0.0026 | 0.0032 | 0.0038 | 88% |
| Cr–O | 1.862 | 1 | 0.0024 | 0.0024 | 0.0025 | 0.0027 | 0.0034 | 0.0041 | 88% |
| Na–Cl | 2.771 | 1 | 0.0069 | 0.0088 | 0.0139 | 0.0197 | 0.0288 | 0.0380 | 50% |
| Na–Cl | 2.775 | 1 | 0.0065 | 0.0082 | 0.0128 | 0.0180 | 0.0263 | 0.0346 | 49% |
| Na–Cl | 2.790 | 1 | 0.0070 | 0.0092 | 0.0147 | 0.0210 | 0.0307 | 0.0405 | 46% |
| Na–Cl | 2.802 | 1 | 0.0066 | 0.0085 | 0.0134 | 0.0190 | 0.0277 | 0.0365 | 46% |
| Na–Cl | 2.831 | 1 | 0.0076 | 0.0102 | 0.0166 | 0.0238 | 0.0348 | 0.0461 | 44% |
| Na–Cl | 2.856 | 1 | 0.0083 | 0.0119 | 0.0199 | 0.0286 | 0.0422 | 0.0558 | 40% |
| Na–Cl | 2.860 | 1 | 0.0079 | 0.0114 | 0.0189 | 0.0273 | 0.0401 | 0.0531 | 37% |
| Na–Cl | 2.887 | 1 | 0.0090 | 0.0133 | 0.0227 | 0.0330 | 0.0486 | 0.0645 | 36% |
| Cr–Cl | 2.319 | 1 | 0.0024 | 0.0025 | 0.0030 | 0.0038 | 0.0052 | 0.0067 | 85% |
| Cr–Cl | 2.319 | 1 | 0.0025 | 0.0025 | 0.0031 | 0.0039 | 0.0053 | 0.0069 | 84% |
| Cr–Cl | 2.321 | 1 | 0.0025 | 0.0025 | 0.0031 | 0.0039 | 0.0053 | 0.0069 | 85% |
| Cr–Cl | 2.327 | 1 | 0.0025 | 0.0026 | 0.0032 | 0.0041 | 0.0056 | 0.0072 | 84% |
| Cr–Cl | 2.331 | 1 | 0.0025 | 0.0026 | 0.0032 | 0.0041 | 0.0056 | 0.0072 | 84% |
| Cr–Cl | 2.333 | 1 | 0.0025 | 0.0026 | 0.0032 | 0.0041 | 0.0056 | 0.0072 | 84% |
| Cr–Cl | 2.335 | 1 | 0.0025 | 0.0026 | 0.0032 | 0.0041 | 0.0056 | 0.0073 | 84% |
| Cr–Cl | 2.338 | 1 | 0.0026 | 0.0026 | 0.0033 | 0.0042 | 0.0058 | 0.0074 | 84% |
| Cr–Cl | 2.339 | 1 | 0.0026 | 0.0026 | 0.0032 | 0.0042 | 0.0057 | 0.0074 | 83% |
| Cr–Cl | 2.339 | 1 | 0.0026 | 0.0026 | 0.0033 | 0.0042 | 0.0058 | 0.0074 | 84% |
| Cr–Cl | 2.341 | 1 | 0.0026 | 0.0027 | 0.0033 | 0.0042 | 0.0058 | 0.0075 | 83% |
| Cr–Cl | 2.343 | 1 | 0.0026 | 0.0027 | 0.0033 | 0.0043 | 0.0059 | 0.0076 | 82% |
| Cr–Cl | 2.345 | 1 | 0.0026 | 0.0027 | 0.0033 | 0.0043 | 0.0060 | 0.0077 | 83% |
| Cr–Cl | 2.349 | 1 | 0.0026 | 0.0027 | 0.0034 | 0.0044 | 0.0060 | 0.0078 | 82% |
| Cr–Cl | 2.350 | 1 | 0.0026 | 0.0027 | 0.0034 | 0.0043 | 0.0060 | 0.0078 | 82% |
| Cr–Cl | 2.351 | 1 | 0.0026 | 0.0027 | 0.0033 | 0.0043 | 0.0060 | 0.0077 | 82% |
| Cr–Cl | 2.352 | 1 | 0.0026 | 0.0027 | 0.0034 | 0.0044 | 0.0061 | 0.0079 | 81% |
| Cr–Cl | 2.355 | 1 | 0.0027 | 0.0028 | 0.0035 | 0.0045 | 0.0063 | 0.0082 | 82% |
| Cr–Cl | 2.356 | 1 | 0.0027 | 0.0028 | 0.0034 | 0.0045 | 0.0062 | 0.0080 | 82% |
| Cr–Cl | 2.366 | 1 | 0.0028 | 0.0029 | 0.0036 | 0.0047 | 0.0066 | 0.0086 | 82% |
| Cr–Cl | 2.376 | 1 | 0.0027 | 0.0029 | 0.0036 | 0.0047 | 0.0066 | 0.0086 | 80% |
| Cr–Cl | 2.377 | 1 | 0.0027 | 0.0029 | 0.0037 | 0.0048 | 0.0067 | 0.0087 | 81% |
| Cr–Cl | 2.377 | 1 | 0.0027 | 0.0029 | 0.0037 | 0.0048 | 0.0066 | 0.0086 | 81% |
| Cr–Cl | 2.381 | 1 | 0.0029 | 0.0030 | 0.0039 | 0.0051 | 0.0072 | 0.0094 | 81% |
| Cr–Cl | 2.388 | 1 | 0.0029 | 0.0031 | 0.0040 | 0.0052 | 0.0073 | 0.0095 | 81% |
| Cr–Cl | 2.389 | 1 | 0.0028 | 0.0030 | 0.0038 | 0.0050 | 0.0070 | 0.0090 | 81% |
| Cr–Cl | 2.390 | 1 | 0.0029 | 0.0031 | 0.0040 | 0.0053 | 0.0074 | 0.0096 | 80% |
| Cr–Cl | 2.417 | 1 | 0.0029 | 0.0031 | 0.0040 | 0.0054 | 0.0075 | 0.0098 | 78% |
| Cr–Cl | 2.419 | 1 | 0.0031 | 0.0033 | 0.0045 | 0.0060 | 0.0085 | 0.0110 | 77% |
| Cr–Cl | 2.453 | 1 | 0.0031 | 0.0033 | 0.0045 | 0.0060 | 0.0085 | 0.0111 | 74% |
| Cr–Cl | 2.461 | 1 | 0.0031 | 0.0034 | 0.0046 | 0.0061 | 0.0087 | 0.0113 | 72% |
| Cr–Cl | 2.470 | 1 | 0.0032 | 0.0035 | 0.0048 | 0.0065 | 0.0092 | 0.0120 | 72% |

Where a shell is narrow, a measurement sees its thermal σ² and the static variance of its lengths added together. By kind, and split at any gap of over 0.2 Å, these are:

| Pair | Contacts in the primitive cell | Mean length (Å) | Static variance (Å²) | Thermal σ² at 20 K (Å²) | At 300 K | Range of lengths (Å) | Range of σ² at 300 K |
| --- | --- | --- | --- | --- | --- | --- | --- |
| Na–O | 2 | 2.216 | 0.0000 | 0.0050 | 0.0086 | 2.211 to 2.221 | 0.0085 to 0.0087 |
| Cl–O from 2.82 Å | 2 | 2.830 | 0.0001 | 0.0038 | 0.0058 | 2.822 to 2.837 | 0.0057 to 0.0060 |
| Cl–O from 3.09 Å | 12 | 3.136 | 0.0015 | 0.0052 | 0.0115 | 3.091 to 3.193 | 0.0107 to 0.0123 |
| Cr–O | 4 | 1.845 | 0.0001 | 0.0023 | 0.0026 | 1.832 to 1.862 | 0.0025 to 0.0027 |
| Na–Cl | 8 | 2.821 | 0.0016 | 0.0075 | 0.0238 | 2.771 to 2.887 | 0.0180 to 0.0330 |
| Cr–Cl | 32 | 2.366 | 0.0016 | 0.0027 | 0.0047 | 2.319 to 2.470 | 0.0038 to 0.0065 |

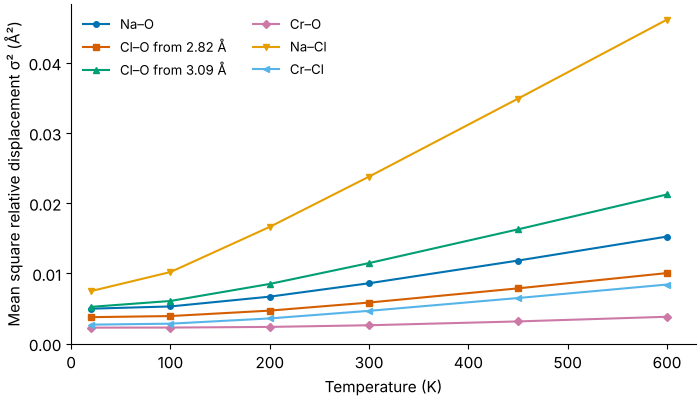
The mean σ² of each kind of near contact in ordering F2-1. A stiff bond has a small value that rises slowly.

#### Pair distribution

Every pair within 13.5 Å adds a Gaussian of variance σ² at its distance. With ρᵢⱼ(r) the pairs of two elements per Å and per atom, each counted from both of its atoms, ρ the atoms per Å³ and w an element's weight, G(r) = Σ wᵢ·wⱼ·ρᵢⱼ(r)/(⟨w⟩²·r) − 4πr·ρ. Here ρ = 1/20.630. For X-rays w is taken as the atomic number, and for neutrons it is the natural element's scattering length in pymatgen's table. At 300 K, in 1/Å²:

| r (Å) | X-rays | neutrons |
| --- | --- | --- |
| 1.20 | −0.73 | −0.73 |
| 1.30 | −0.79 | −0.79 |
| 1.40 | −0.85 | −0.85 |
| 1.50 | −0.91 | −0.91 |
| 1.60 | −0.97 | −0.97 |
| 1.70 | −1.02 | −1.03 |
| 1.80 | −0.52 | −0.75 |
| 1.90 | −0.71 | −0.89 |
| 2.00 | −1.20 | −1.20 |
| 2.10 | −1.23 | −1.22 |
| 2.20 | −0.60 | −0.92 |
| 2.30 | 4.29 | 1.31 |
| 2.40 | 4.54 | 1.36 |
| 2.50 | 0.00 | −0.78 |
| 2.60 | −1.27 | −1.36 |
| 2.70 | −1.33 | −1.29 |
| 2.80 | −1.24 | −1.07 |
| 2.90 | −1.25 | −1.14 |
| 3.00 | −0.68 | −0.76 |
| 3.10 | −0.17 | 0.78 |
| 3.20 | 0.59 | 2.57 |
| 3.30 | 1.33 | 3.62 |
| 3.40 | 1.94 | 3.76 |
| 3.50 | 1.90 | 2.61 |
| 3.60 | 0.83 | 1.26 |
| 3.70 | −0.31 | 0.47 |
| 3.80 | −0.77 | 0.05 |
| 3.90 | −0.84 | −0.35 |
| 4.00 | −0.78 | −0.80 |
| 4.10 | −0.64 | −1.13 |
| 4.20 | −0.26 | −1.06 |
| 4.30 | −0.16 | −1.02 |
| 4.40 | −0.85 | −1.50 |
| 4.50 | −1.55 | −1.79 |
| 4.60 | −1.30 | −1.04 |
| 4.70 | −0.55 | −0.03 |
| 4.80 | −0.49 | −0.53 |
| 4.90 | −0.24 | −0.79 |
| 5.00 | 0.03 | −0.60 |
| 5.10 | −0.18 | −0.66 |
| 5.20 | −0.37 | −0.82 |
| 5.30 | 0.13 | −0.76 |
| 5.40 | 0.44 | −0.76 |
| 5.50 | −0.08 | −0.93 |
| 5.60 | −0.30 | −0.57 |
| 5.70 | 0.49 | 0.72 |
| 5.80 | 1.54 | 2.40 |
| 5.90 | 2.34 | 3.54 |
| 6.00 | 2.55 | 3.44 |
| 6.10 | 1.42 | 2.06 |
| 6.20 | −0.45 | 0.28 |
| 6.30 | −1.77 | −1.01 |
| 6.40 | −2.20 | −1.54 |
| 6.50 | −1.78 | −1.26 |
| 6.60 | −0.59 | −0.31 |
| 6.70 | 0.86 | 0.81 |
| 6.80 | 1.86 | 1.50 |
| 6.90 | 2.09 | 1.53 |
| 7.00 | 1.62 | 0.95 |
| 7.10 | 0.76 | 0.06 |
| 7.20 | −0.04 | −0.75 |
| 7.30 | −0.63 | −1.32 |
| 7.40 | −1.03 | −1.50 |
| 7.50 | −1.30 | −1.38 |
| 7.60 | −1.53 | −1.30 |
| 7.70 | −1.67 | −1.30 |
| 7.80 | −1.81 | −1.37 |
| 7.90 | −1.84 | −1.52 |
| 8.00 | −1.42 | −1.44 |

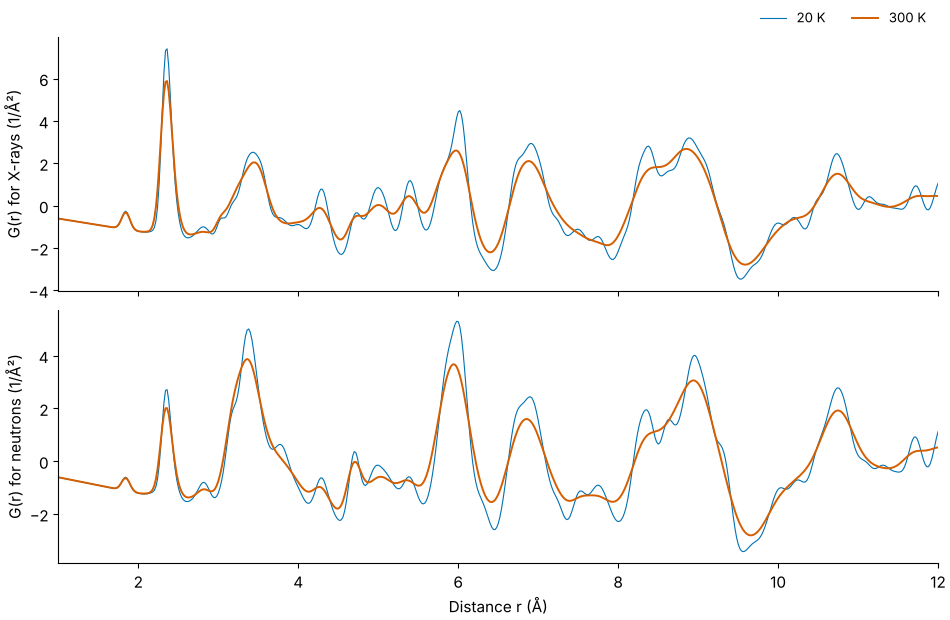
The reduced pair distribution function of ordering F2-1 at 20 and 300 K, weighted for X-rays and for neutrons. The peaks' widths come from harmonic vibration alone, with no instrument's blur.

#### Kinetic energies and isotopes

An atom's kinetic energy K is half of its share of every mode's energy, and its mean force constant is its mass times its mean square angular frequency. K exceeds the classical 3kT/2 by an amount that, when hot, goes as the force constant over the mass, so among one element's sites the stiffest draws the heavy isotopes most. Modes too soft to count elsewhere are given their classical energy here. For a nominal isotope one unit heavier than the element's mean mass m, whether or not it has one, ln β = (K/kT − 3/2)/(m + 1), to first order in the mass. For the first site below at 300 K that is (54.529/25.852 − 1.5)/(16.00 + 1) = 35.84×10⁻³. Between two phases at equilibrium the difference of their 1000 ln β is the vibrational part of the fractionation, per thousand. In the heaviest elements the nucleus's size matters more.

| Element | Atoms | Nearest neighbour (Å) | K at 20 K (meV) | K at 300 K | K at 600 K | Force constant (N/m) | 1000 ln β at 300 K | At 600 K |
| --- | --- | --- | --- | --- | --- | --- | --- | --- |
| O | 1 | 1.832 | 41.524 | 54.529 | 86.135 | 225 | 35.84 | 9.76 |
| O | 1 | 1.841 | 41.662 | 54.645 | 86.203 | 227 | 36.11 | 9.84 |
| Na | 1 | 2.221 | 13.513 | 40.613 | 78.487 | 34 | 2.96 | 0.75 |
| Na | 1 | 2.211 | 14.164 | 40.763 | 78.564 | 37 | 3.20 | 0.81 |
| Cl | 1 | 2.335 | 18.982 | 42.435 | 79.427 | 106 | 3.88 | 0.99 |
| Cl | 1 | 2.343 | 19.065 | 42.421 | 79.418 | 105 | 3.87 | 0.99 |
| Cl | 1 | 2.339 | 19.148 | 42.384 | 79.397 | 104 | 3.83 | 0.98 |
| Cl | 1 | 2.319 | 19.845 | 42.751 | 79.593 | 116 | 4.22 | 1.08 |
| Cl | 1 | 2.338 | 18.624 | 42.181 | 79.292 | 98 | 3.61 | 0.92 |
| Cl | 1 | 2.351 | 19.125 | 42.412 | 79.413 | 105 | 3.86 | 0.99 |
| Cl | 1 | 2.339 | 18.802 | 42.306 | 79.358 | 102 | 3.74 | 0.96 |
| Cl | 1 | 2.350 | 18.892 | 42.297 | 79.352 | 102 | 3.73 | 0.95 |
| Cl | 1 | 2.319 | 19.526 | 42.559 | 79.490 | 110 | 4.01 | 1.03 |
| Cl | 1 | 2.333 | 18.882 | 42.343 | 79.378 | 103 | 3.78 | 0.97 |
| Cl | 1 | 2.341 | 18.384 | 42.075 | 79.237 | 95 | 3.50 | 0.89 |
| Cl | 1 | 2.345 | 18.581 | 42.168 | 79.285 | 98 | 3.60 | 0.92 |
| Cl | 1 | 2.388 | 18.324 | 42.062 | 79.229 | 95 | 3.48 | 0.89 |
| Cl | 1 | 2.331 | 19.291 | 42.478 | 79.448 | 107 | 3.93 | 1.00 |
| Cl | 1 | 2.376 | 18.289 | 42.030 | 79.213 | 94 | 3.45 | 0.88 |
| Cl | 1 | 2.327 | 18.853 | 42.291 | 79.350 | 102 | 3.73 | 0.95 |
| Cr | 1 | 1.862 | 24.503 | 44.882 | 80.739 | 266 | 4.46 | 1.16 |
| Cr | 1 | 2.319 | 23.888 | 44.408 | 80.460 | 242 | 4.11 | 1.06 |
| Cr | 1 | 1.832 | 24.335 | 44.904 | 80.765 | 269 | 4.47 | 1.17 |
| Cr | 1 | 2.331 | 23.835 | 44.389 | 80.450 | 241 | 4.10 | 1.06 |
| Cr | 1 | 1.845 | 24.429 | 44.914 | 80.763 | 269 | 4.48 | 1.17 |
| Cr | 1 | 1.841 | 24.332 | 44.890 | 80.753 | 268 | 4.46 | 1.17 |

### Ordering F2-5

The phonons are the learned potential's, from a supercell of 312 atoms and a mesh of 8×6×6 wave vectors. Distances are those of its static structure, with no thermal expansion.

#### Near contacts

Each row is a set of contacts that symmetry makes equal, in the first shell of its two elements. Two elements are listed if their shortest distance is within 1.25 times the larger of their nearest-neighbour distances. A shell ends at the widest gap in their distances that begins within 1.35 times the shortest. σ² is in Å². The last column is the share of the two atoms' separate motion at 300 K that their moving together removes.

| Pair | Length (Å) | In the primitive cell | σ² at 20 K | σ² at 100 K | σ² at 200 K | σ² at 300 K | σ² at 450 K | σ² at 600 K | Correlation |
| --- | --- | --- | --- | --- | --- | --- | --- | --- | --- |
| Na–O | 2.236 | 2 | 0.0052 | 0.0056 | 0.0072 | 0.0093 | 0.0129 | 0.0167 | 71% |
| Na–O | 2.252 | 2 | 0.0054 | 0.0059 | 0.0077 | 0.0101 | 0.0141 | 0.0182 | 70% |
| Cl–O | 2.825 | 2 | 0.0037 | 0.0039 | 0.0046 | 0.0057 | 0.0077 | 0.0098 | 80% |
| Cl–O | 2.841 | 2 | 0.0038 | 0.0040 | 0.0048 | 0.0059 | 0.0080 | 0.0102 | 79% |
| Cl–O | 3.083 | 2 | 0.0053 | 0.0060 | 0.0082 | 0.0109 | 0.0155 | 0.0202 | 58% |
| Cl–O | 3.104 | 2 | 0.0053 | 0.0061 | 0.0083 | 0.0112 | 0.0159 | 0.0207 | 58% |
| Cl–O | 3.105 | 2 | 0.0055 | 0.0062 | 0.0085 | 0.0114 | 0.0162 | 0.0211 | 68% |
| Cl–O | 3.113 | 2 | 0.0053 | 0.0059 | 0.0080 | 0.0107 | 0.0151 | 0.0197 | 60% |
| Cl–O | 3.114 | 2 | 0.0056 | 0.0063 | 0.0087 | 0.0118 | 0.0167 | 0.0218 | 67% |
| Cl–O | 3.131 | 2 | 0.0054 | 0.0062 | 0.0086 | 0.0116 | 0.0164 | 0.0215 | 57% |
| Cl–O | 3.148 | 2 | 0.0047 | 0.0056 | 0.0079 | 0.0107 | 0.0152 | 0.0198 | 50% |
| Cl–O | 3.178 | 2 | 0.0048 | 0.0058 | 0.0084 | 0.0113 | 0.0161 | 0.0210 | 51% |
| Cl–O | 3.183 | 2 | 0.0047 | 0.0056 | 0.0080 | 0.0108 | 0.0153 | 0.0200 | 51% |
| Cl–O | 3.195 | 2 | 0.0057 | 0.0065 | 0.0091 | 0.0124 | 0.0176 | 0.0230 | 65% |
| Cl–O | 3.199 | 2 | 0.0057 | 0.0065 | 0.0091 | 0.0123 | 0.0176 | 0.0230 | 64% |
| Cl–O | 3.216 | 2 | 0.0048 | 0.0057 | 0.0082 | 0.0111 | 0.0157 | 0.0205 | 50% |
| Cr–O | 1.846 | 2 | 0.0023 | 0.0023 | 0.0024 | 0.0026 | 0.0032 | 0.0038 | 88% |
| Cr–O | 1.847 | 2 | 0.0023 | 0.0023 | 0.0024 | 0.0026 | 0.0032 | 0.0038 | 87% |
| Cr–O | 1.852 | 2 | 0.0023 | 0.0023 | 0.0024 | 0.0027 | 0.0032 | 0.0039 | 87% |
| Cr–O | 1.853 | 2 | 0.0023 | 0.0023 | 0.0024 | 0.0027 | 0.0033 | 0.0040 | 87% |
| Na–Cl | 2.804 | 2 | 0.0074 | 0.0097 | 0.0156 | 0.0223 | 0.0327 | 0.0432 | 45% |
| Na–Cl | 2.822 | 2 | 0.0077 | 0.0107 | 0.0175 | 0.0252 | 0.0369 | 0.0489 | 43% |
| Na–Cl | 2.846 | 2 | 0.0080 | 0.0110 | 0.0181 | 0.0260 | 0.0382 | 0.0506 | 39% |
| Na–Cl | 2.869 | 2 | 0.0078 | 0.0109 | 0.0181 | 0.0260 | 0.0382 | 0.0506 | 39% |
| Na–Cl | 2.880 | 2 | 0.0081 | 0.0113 | 0.0187 | 0.0269 | 0.0395 | 0.0523 | 37% |
| Na–Cl | 2.890 | 2 | 0.0079 | 0.0113 | 0.0187 | 0.0269 | 0.0396 | 0.0525 | 36% |
| Na–Cl | 2.911 | 2 | 0.0079 | 0.0112 | 0.0187 | 0.0269 | 0.0395 | 0.0523 | 33% |
| Na–Cl | 2.956 | 2 | 0.0091 | 0.0135 | 0.0231 | 0.0335 | 0.0495 | 0.0657 | 30% |
| Na–Cl | 3.039 | 2 | 0.0070 | 0.0107 | 0.0177 | 0.0255 | 0.0374 | 0.0496 | 20% |
| Na–Cl | 3.148 | 2 | 0.0073 | 0.0113 | 0.0190 | 0.0274 | 0.0403 | 0.0533 | 18% |
| Na–Cl | 3.399 | 2 | 0.0112 | 0.0187 | 0.0334 | 0.0489 | 0.0726 | 0.0964 | 6% |
| Na–Cl | 3.417 | 2 | 0.0109 | 0.0179 | 0.0318 | 0.0465 | 0.0690 | 0.0916 | 8% |
| Na–Cl | 3.448 | 2 | 0.0108 | 0.0176 | 0.0312 | 0.0455 | 0.0675 | 0.0897 | 9% |
| Na–Cl | 3.546 | 2 | 0.0112 | 0.0187 | 0.0333 | 0.0487 | 0.0722 | 0.0960 | 5% |
| Cr–Cl | 2.308 | 2 | 0.0024 | 0.0025 | 0.0030 | 0.0037 | 0.0051 | 0.0066 | 86% |
| Cr–Cl | 2.316 | 2 | 0.0024 | 0.0025 | 0.0030 | 0.0039 | 0.0053 | 0.0068 | 86% |
| Cr–Cl | 2.318 | 2 | 0.0024 | 0.0025 | 0.0030 | 0.0039 | 0.0053 | 0.0068 | 84% |
| Cr–Cl | 2.322 | 2 | 0.0025 | 0.0025 | 0.0031 | 0.0039 | 0.0053 | 0.0068 | 83% |
| Cr–Cl | 2.323 | 2 | 0.0025 | 0.0025 | 0.0030 | 0.0039 | 0.0053 | 0.0068 | 84% |
| Cr–Cl | 2.327 | 2 | 0.0025 | 0.0026 | 0.0031 | 0.0040 | 0.0054 | 0.0070 | 84% |
| Cr–Cl | 2.334 | 2 | 0.0025 | 0.0026 | 0.0032 | 0.0040 | 0.0056 | 0.0072 | 83% |
| Cr–Cl | 2.338 | 2 | 0.0025 | 0.0026 | 0.0032 | 0.0041 | 0.0057 | 0.0073 | 82% |
| Cr–Cl | 2.341 | 2 | 0.0026 | 0.0027 | 0.0033 | 0.0042 | 0.0058 | 0.0076 | 81% |
| Cr–Cl | 2.343 | 2 | 0.0026 | 0.0027 | 0.0034 | 0.0043 | 0.0060 | 0.0077 | 84% |
| Cr–Cl | 2.344 | 2 | 0.0026 | 0.0027 | 0.0033 | 0.0042 | 0.0058 | 0.0075 | 82% |
| Cr–Cl | 2.345 | 2 | 0.0026 | 0.0027 | 0.0033 | 0.0042 | 0.0059 | 0.0076 | 82% |
| Cr–Cl | 2.347 | 2 | 0.0026 | 0.0027 | 0.0034 | 0.0043 | 0.0060 | 0.0077 | 81% |
| Cr–Cl | 2.347 | 2 | 0.0026 | 0.0027 | 0.0033 | 0.0043 | 0.0059 | 0.0076 | 82% |
| Cr–Cl | 2.349 | 2 | 0.0026 | 0.0027 | 0.0033 | 0.0043 | 0.0059 | 0.0076 | 82% |
| Cr–Cl | 2.352 | 2 | 0.0026 | 0.0027 | 0.0034 | 0.0044 | 0.0061 | 0.0079 | 84% |
| Cr–Cl | 2.352 | 2 | 0.0026 | 0.0027 | 0.0034 | 0.0043 | 0.0060 | 0.0078 | 81% |
| Cr–Cl | 2.356 | 2 | 0.0027 | 0.0028 | 0.0036 | 0.0046 | 0.0064 | 0.0083 | 83% |
| Cr–Cl | 2.359 | 2 | 0.0027 | 0.0028 | 0.0035 | 0.0046 | 0.0064 | 0.0083 | 83% |
| Cr–Cl | 2.365 | 2 | 0.0027 | 0.0029 | 0.0037 | 0.0048 | 0.0066 | 0.0086 | 82% |
| Cr–Cl | 2.369 | 2 | 0.0027 | 0.0028 | 0.0036 | 0.0047 | 0.0065 | 0.0084 | 83% |
| Cr–Cl | 2.374 | 2 | 0.0028 | 0.0029 | 0.0037 | 0.0049 | 0.0068 | 0.0088 | 82% |
| Cr–Cl | 2.379 | 2 | 0.0028 | 0.0030 | 0.0039 | 0.0051 | 0.0071 | 0.0092 | 81% |
| Cr–Cl | 2.380 | 2 | 0.0028 | 0.0029 | 0.0037 | 0.0049 | 0.0068 | 0.0088 | 79% |
| Cr–Cl | 2.383 | 2 | 0.0028 | 0.0030 | 0.0039 | 0.0051 | 0.0071 | 0.0092 | 81% |
| Cr–Cl | 2.386 | 2 | 0.0028 | 0.0029 | 0.0038 | 0.0049 | 0.0069 | 0.0090 | 80% |
| Cr–Cl | 2.391 | 2 | 0.0028 | 0.0030 | 0.0038 | 0.0050 | 0.0070 | 0.0091 | 79% |
| Cr–Cl | 2.395 | 2 | 0.0030 | 0.0032 | 0.0042 | 0.0055 | 0.0078 | 0.0102 | 80% |
| Cr–Cl | 2.435 | 2 | 0.0030 | 0.0032 | 0.0042 | 0.0057 | 0.0080 | 0.0104 | 75% |
| Cr–Cl | 2.446 | 2 | 0.0030 | 0.0033 | 0.0044 | 0.0059 | 0.0083 | 0.0108 | 74% |
| Cr–Cl | 2.452 | 2 | 0.0031 | 0.0033 | 0.0045 | 0.0060 | 0.0085 | 0.0111 | 74% |
| Cr–Cl | 2.465 | 2 | 0.0032 | 0.0035 | 0.0047 | 0.0064 | 0.0090 | 0.0118 | 72% |

Where a shell is narrow, a measurement sees its thermal σ² and the static variance of its lengths added together. By kind, and split at any gap of over 0.2 Å, these are:

| Pair | Contacts in the primitive cell | Mean length (Å) | Static variance (Å²) | Thermal σ² at 20 K (Å²) | At 300 K | Range of lengths (Å) | Range of σ² at 300 K |
| --- | --- | --- | --- | --- | --- | --- | --- |
| Na–O | 4 | 2.244 | 0.0001 | 0.0053 | 0.0097 | 2.236 to 2.252 | 0.0093 to 0.0101 |
| Cl–O from 2.83 Å | 4 | 2.833 | 0.0001 | 0.0038 | 0.0058 | 2.825 to 2.841 | 0.0057 to 0.0059 |
| Cl–O from 3.08 Å | 24 | 3.147 | 0.0019 | 0.0052 | 0.0114 | 3.083 to 3.216 | 0.0107 to 0.0124 |
| Cr–O | 8 | 1.849 | 0.0000 | 0.0023 | 0.0026 | 1.846 to 1.853 | 0.0026 to 0.0027 |
| Na–Cl from 2.80 Å | 20 | 2.917 | 0.0101 | 0.0078 | 0.0267 | 2.804 to 3.148 | 0.0223 to 0.0335 |
| Na–Cl from 3.40 Å | 8 | 3.452 | 0.0032 | 0.0110 | 0.0474 | 3.399 to 3.546 | 0.0455 to 0.0489 |
| Cr–Cl | 64 | 2.364 | 0.0016 | 0.0027 | 0.0046 | 2.308 to 2.465 | 0.0037 to 0.0064 |

#### Pair distribution

Every pair within 13.5 Å adds a Gaussian of variance σ² at its distance. With ρᵢⱼ(r) the pairs of two elements per Å and per atom, each counted from both of its atoms, ρ the atoms per Å³ and w an element's weight, G(r) = Σ wᵢ·wⱼ·ρᵢⱼ(r)/(⟨w⟩²·r) − 4πr·ρ. Here ρ = 1/20.566. For X-rays w is taken as the atomic number, and for neutrons it is the natural element's scattering length in pymatgen's table. At 300 K, in 1/Å²:

| r (Å) | X-rays | neutrons |
| --- | --- | --- |
| 1.20 | −0.73 | −0.73 |
| 1.30 | −0.79 | −0.79 |
| 1.40 | −0.86 | −0.86 |
| 1.50 | −0.92 | −0.92 |
| 1.60 | −0.98 | −0.98 |
| 1.70 | −1.03 | −1.03 |
| 1.80 | −0.57 | −0.78 |
| 1.90 | −0.67 | −0.87 |
| 2.00 | −1.21 | −1.21 |
| 2.10 | −1.25 | −1.24 |
| 2.20 | −0.57 | −0.92 |
| 2.30 | 4.40 | 1.36 |
| 2.40 | 4.49 | 1.34 |
| 2.50 | −0.07 | −0.83 |
| 2.60 | −1.34 | −1.42 |
| 2.70 | −1.41 | −1.37 |
| 2.80 | −1.27 | −1.12 |
| 2.90 | −1.22 | −1.10 |
| 3.00 | −0.62 | −0.71 |
| 3.10 | −0.03 | 0.87 |
| 3.20 | 0.77 | 2.84 |
| 3.30 | 1.57 | 3.98 |
| 3.40 | 2.13 | 4.03 |
| 3.50 | 1.90 | 2.78 |
| 3.60 | 0.69 | 1.26 |
| 3.70 | −0.56 | 0.05 |
| 3.80 | −1.27 | −0.79 |
| 3.90 | −1.39 | −1.22 |
| 4.00 | −1.05 | −1.24 |
| 4.10 | −0.51 | −0.97 |
| 4.20 | 0.04 | −0.54 |
| 4.30 | 0.04 | −0.49 |
| 4.40 | −0.72 | −1.10 |
| 4.50 | −1.32 | −1.44 |
| 4.60 | −0.94 | −0.67 |
| 4.70 | −0.30 | 0.11 |
| 4.80 | −0.56 | −0.82 |
| 4.90 | −0.64 | −1.41 |
| 5.00 | −0.50 | −1.37 |
| 5.10 | −0.43 | −1.20 |
| 5.20 | −0.12 | −0.89 |
| 5.30 | 0.56 | −0.41 |
| 5.40 | 0.77 | −0.13 |
| 5.50 | 0.31 | −0.05 |
| 5.60 | 0.32 | 0.46 |
| 5.70 | 1.19 | 1.68 |
| 5.80 | 2.14 | 3.04 |
| 5.90 | 2.38 | 3.49 |
| 6.00 | 1.49 | 2.40 |
| 6.10 | −0.28 | 0.39 |
| 6.20 | −1.78 | −1.25 |
| 6.30 | −2.19 | −1.82 |
| 6.40 | −1.66 | −1.42 |
| 6.50 | −0.71 | −0.54 |
| 6.60 | 0.20 | 0.29 |
| 6.70 | 0.72 | 0.74 |
| 6.80 | 0.77 | 0.83 |
| 6.90 | 0.63 | 0.73 |
| 7.00 | 0.63 | 0.55 |
| 7.10 | 0.75 | 0.31 |
| 7.20 | 0.80 | 0.05 |
| 7.30 | 0.57 | −0.21 |
| 7.40 | −0.02 | −0.50 |
| 7.50 | −0.79 | −0.89 |
| 7.60 | −1.42 | −1.37 |
| 7.70 | −1.59 | −1.56 |
| 7.80 | −1.29 | −1.33 |
| 7.90 | −0.57 | −0.82 |
| 8.00 | 0.18 | −0.38 |

#### Kinetic energies and isotopes

An atom's kinetic energy K is half of its share of every mode's energy, and its mean force constant is its mass times its mean square angular frequency. K exceeds the classical 3kT/2 by an amount that, when hot, goes as the force constant over the mass, so among one element's sites the stiffest draws the heavy isotopes most. Modes too soft to count elsewhere are given their classical energy here. For a nominal isotope one unit heavier than the element's mean mass m, whether or not it has one, ln β = (K/kT − 3/2)/(m + 1), to first order in the mass. For the first site below at 300 K that is (54.218/25.852 − 1.5)/(16.00 + 1) = 35.13×10⁻³. Between two phases at equilibrium the difference of their 1000 ln β is the vibrational part of the fractionation, per thousand. In the heaviest elements the nucleus's size matters more.

| Element | Atoms | Nearest neighbour (Å) | K at 20 K (meV) | K at 300 K | K at 600 K | Force constant (N/m) | 1000 ln β at 300 K | At 600 K |
| --- | --- | --- | --- | --- | --- | --- | --- | --- |
| O | 2 | 1.847 | 41.083 | 54.218 | 85.951 | 220 | 35.13 | 9.55 |
| O | 2 | 1.846 | 41.081 | 54.241 | 85.965 | 220 | 35.19 | 9.57 |
| Na | 2 | 2.252 | 12.986 | 40.415 | 78.384 | 30 | 2.64 | 0.67 |
| Na | 2 | 2.236 | 13.141 | 40.474 | 78.415 | 31 | 2.73 | 0.69 |
| Cl | 2 | 2.338 | 19.565 | 42.529 | 79.473 | 109 | 3.98 | 1.02 |
| Cl | 2 | 2.322 | 19.672 | 42.628 | 79.526 | 112 | 4.09 | 1.05 |
| Cl | 2 | 2.352 | 18.628 | 42.160 | 79.280 | 98 | 3.59 | 0.91 |
| Cl | 2 | 2.365 | 18.600 | 42.169 | 79.285 | 98 | 3.60 | 0.92 |
| Cl | 2 | 2.352 | 18.888 | 42.332 | 79.372 | 103 | 3.77 | 0.96 |
| Cl | 2 | 2.347 | 19.062 | 42.335 | 79.372 | 103 | 3.77 | 0.96 |
| Cl | 2 | 2.334 | 19.323 | 42.522 | 79.472 | 109 | 3.97 | 1.02 |
| Cl | 2 | 2.341 | 19.407 | 42.513 | 79.465 | 108 | 3.96 | 1.01 |
| Cl | 2 | 2.318 | 19.221 | 42.469 | 79.443 | 107 | 3.92 | 1.00 |
| Cl | 2 | 2.343 | 18.391 | 42.120 | 79.260 | 96 | 3.55 | 0.90 |
| Cl | 2 | 2.359 | 18.051 | 41.959 | 79.176 | 92 | 3.38 | 0.86 |
| Cl | 2 | 2.323 | 19.447 | 42.630 | 79.531 | 112 | 4.09 | 1.05 |
| Cl | 2 | 2.380 | 18.279 | 42.041 | 79.219 | 94 | 3.46 | 0.88 |
| Cl | 2 | 2.347 | 19.060 | 42.342 | 79.375 | 103 | 3.78 | 0.97 |
| Cl | 2 | 2.308 | 19.036 | 42.361 | 79.387 | 104 | 3.80 | 0.97 |
| Cl | 2 | 2.316 | 19.060 | 42.407 | 79.412 | 105 | 3.85 | 0.98 |
| Cr | 2 | 1.847 | 24.381 | 44.867 | 80.738 | 267 | 4.44 | 1.16 |
| Cr | 2 | 2.308 | 24.009 | 44.457 | 80.486 | 244 | 4.15 | 1.07 |
| Cr | 2 | 2.316 | 23.956 | 44.444 | 80.480 | 244 | 4.14 | 1.07 |
| Cr | 2 | 1.852 | 24.511 | 44.909 | 80.757 | 268 | 4.47 | 1.17 |
| Cr | 2 | 1.846 | 24.281 | 44.839 | 80.724 | 265 | 4.42 | 1.16 |
| Cr | 2 | 1.853 | 24.385 | 44.862 | 80.732 | 266 | 4.44 | 1.16 |

### Limits

As a test, six supercells were drawn from the harmonic phonons' own distribution of displacements, with zero-point motion. This is the rms force that the harmonic constants miss in them, as a share of the whole, at the first of 100, 300 and 600 K where it passes 40%. A large share need not shift an element's mean frequency much.

| T (K) | All atoms of ordering F2-1 | O | Na | Cl | Cr |
| --- | --- | --- | --- | --- | --- |
| 300 | 22% | 20% | 41% | 22% | 20% |

| T (K) | All atoms of ordering F2-5 | O | Na | Cl | Cr |
| --- | --- | --- | --- | --- | --- |
| 600 | 30% | 27% | 55% | 30% | 29% |

The motion is harmonic, so the peaks are symmetric. These values have no error bar of their own. The potential has no spins, so magnetic order, its heat capacity and its coupling to the lattice are left out. For Na in ordering F2-1 41% of the rms force isn't harmonic at 300 K, so that element's motion is rough from there. For Na in ordering F2-5 55% of the rms force isn't harmonic at 600 K, so that element's motion is rough from there. No separate long-range electric term is added to the phonons, so the splitting of longitudinal from transverse optical modes is missing at Γ and rough near it. A shell ends at the widest gap in its distances that begins within 1.35 times the shortest. For loose contacts a small change of structure can move that end far, so their counts and means can't be compared between polymorphs. The Cl–O contacts stop at 3.193 Å, and the next is at 3.767 Å.

## Optical properties of NaCr3Cl8O in polymorph F2

Values are for ordering F2-1 (P1) alone. It stands for 85% of this polymorph's weight at 300 K, which includes any orderings that have no DFT of their own.

#### Set-up

The cell has 26 atoms, and these vectors in Å, which fix the axes x, y and z and all fractional coordinates: a₁ = (6.0161, 0.0255, -0.0185); a₂ = (2.7859, 7.7803, 0.0024); a₃ = (0.2426, 2.0046, 11.4946). The ground state is that of r²SCAN+rVV10 in VASP, at 600 eV on a 4×3×2 mesh, with 222 valence electrons. A Hubbard U − J of 2.2 eV on the d shell of Cr is added, as calculated in VASP for this composition, chosen within the range tried to match HSE06's moment, and the structure is kept as it was relaxed, without a U and with the relaxation's own spins. The spins are parallel, as in the relaxation, which need not be the lowest order.

```
       N       E                     dE             d eps       ncg     rms          rms(c)
DAV:   1     0.454409619864E+04    0.45441E+04   -0.10148E+05  9270   0.185E+03
DAV:   2     0.731809171101E+03   -0.38123E+04   -0.36375E+04 13060   0.104E+03
DAV:   3    -0.154866381228E+03   -0.88668E+03   -0.83541E+03 15820   0.590E+02
DAV:   4    -0.312577201103E+03   -0.15771E+03   -0.15087E+03 16060   0.313E+02
DAV:   5    -0.331848857196E+03   -0.19272E+02   -0.18023E+02 16000   0.965E+01
DAV:   6    -0.335597841787E+03   -0.37490E+01   -0.34913E+01 15820   0.300E+01    0.444E+01
DAV:   7    -0.243833325877E+03    0.91765E+02   -0.10860E+02 14560   0.102E+02    0.231E+01
DAV:   8    -0.244397507344E+03   -0.56418E+00   -0.40767E+01 15400   0.537E+01    0.188E+01
DAV:   9    -0.245582432186E+03   -0.11849E+01   -0.48109E+00 14620   0.174E+01    0.149E+01
DAV:  10    -0.245904388715E+03   -0.32196E+00   -0.33742E+00 15270   0.186E+01    0.393E+00
DAV:  11    -0.246208860328E+03   -0.30447E+00   -0.66862E-01 15260   0.638E+00    0.248E+00
DAV:  12    -0.246252989868E+03   -0.44130E-01   -0.10173E-01 15390   0.647E+00    0.117E+00
DAV:  13    -0.246257178363E+03   -0.41885E-02   -0.34987E-02 15950   0.172E+00    0.650E-01
DAV:  14    -0.246254494984E+03    0.26834E-02   -0.14933E-02 14860   0.656E-01    0.273E-01
DAV:  15    -0.246254734403E+03   -0.23942E-03   -0.39033E-03 15340   0.440E-01    0.156E-01
DAV:  16    -0.246254666715E+03    0.67688E-04   -0.49979E-04 14000   0.258E-01    0.117E-01
DAV:  17    -0.246254768575E+03   -0.10186E-03   -0.38552E-04 14590   0.209E-01    0.513E-02
DAV:  18    -0.246254786774E+03   -0.18199E-04   -0.12275E-04 12130   0.996E-02    0.311E-02
DAV:  19    -0.246254791719E+03   -0.49456E-05   -0.29313E-05  7970   0.487E-02
   1 F= -.24625479E+03 E0= -.24625479E+03  d E =-.425297E-66  mag=    18.0000
```

Its density was then held while many empty bands were found on other meshes. ε₂ is the sum of the squared dipoles of all the vertical transitions at each energy, integrated by tetrahedra, and ε₁ follows from it by the Kramers–Kronig relation. This treats electrons and holes as independent, so it has no excitons, no local fields and no transitions that need a phonon. These are the optical run's main settings.

```
ENCUT = 600
NBANDS = 280
ISMEAR = -5
SIGMA = 0.03
ISPIN = 2
LDAU = True
LDAUL = -1 -1 -1 2
LDAUU = 0.0 0.0 0.0 2.2
METAGGA = R2SCAN
LUSE_VDW = True
BPARAM = 11.95
CPARAM = 0.0093
ICHARG = 11
LOPTICS = True
OMEGAMAX = 120
NEDOS = 12001
CSHIFT = 1e-06
```

#### Convergence

On the 3×2×2 mesh VASP's real part begins with the static tensor:

```
  frequency dependent      REAL DIELECTRIC FUNCTION (independent particle, no local field effects) density-density
     E(ev)        X           Y           Z          XY          YZ          ZX
    0.000000    4.092025    3.985046    4.036182   -0.007894    0.201941    0.015269
```

On the 4×3×2 mesh VASP's real part begins with the static tensor:

```
  frequency dependent      REAL DIELECTRIC FUNCTION (independent particle, no local field effects) density-density
     E(ev)        X           Y           Z          XY          YZ          ZX
    0.000000    4.097878    3.978820    4.045000   -0.014308    0.201583    0.015823
```

| Mesh | Distinct points | Bands | Complete to (eV) | Least direct gap (eV) | ε₁(0) along x | Along y | Along z | Mean |
| --- | --- | --- | --- | --- | --- | --- | --- | --- |
| 3×2×2 | 8 | 280 | 23.19 | 1.675 | 4.092 | 3.985 | 4.036 | 4.038 |
| 4×3×2 | 14 | 300 | 25 | 1.675 | 4.098 | 3.979 | 4.045 | 4.041 |

A run is complete up to its top band's lowest level, measured from the valence top. VASP rounds the number of bands up to suit its processors, so two meshes can have unlike numbers. The finer mesh is the one used from here on. As a check, the static limit was also summed directly from the dipoles at the mesh's points, as ε = 1 + (8π e²/V) Σ w r²/ΔE, where r² is the squared dipole as a mean over x, y and z, with e² = 14.400 eV Å, V = 537.12 Å³ and w each point's weight with its spins. That gives 4.038, against 4.041 from VASP. Up to 21 eV, where both runs are complete, this sum is 3.966 on the coarser mesh and 3.959 on the finer. The table shows how this sum and the oscillator strengths build up with the transitions' energy.

| Up to (eV) | ε₁(0) so far | Electrons' worth of strength |
| --- | --- | --- |
| 2 | 1.014 | 0.02 |
| 3 | 1.048 | 0.10 |
| 4 | 1.187 | 0.83 |
| 5 | 1.573 | 3.94 |
| 6 | 2.051 | 9.58 |
| 7 | 2.366 | 14.71 |
| 8 | 2.537 | 18.42 |
| 9 | 2.648 | 21.51 |
| 10 | 2.767 | 25.77 |
| 12 | 3.160 | 44.49 |
| 14 | 3.543 | 69.53 |
| 16 | 3.780 | 89.98 |
| 18 | 3.882 | 101.34 |
| 20 | 3.940 | 109.45 |
| 22 | 3.974 | 115.25 |
| 24 | 3.994 | 119.28 |
| 26 | 4.006 | 122.29 |
| 28 | 4.013 | 124.27 |
| 30 | 4.016 | 125.11 |
| all | 4.038 | 143.97 |

A complete set of bands would give about the cell's 222 electrons, so 78 are missing, all in transitions above 25 eV. One electron's strength at the energy ΔE adds (4π e² ħ²/mV)/ΔE² = 2.57 eV²/ΔE² to the static permittivity. So the permittivity here is too low, by at most 78 × 2.57/25² = 0.32, and by less as far as those transitions lie higher.

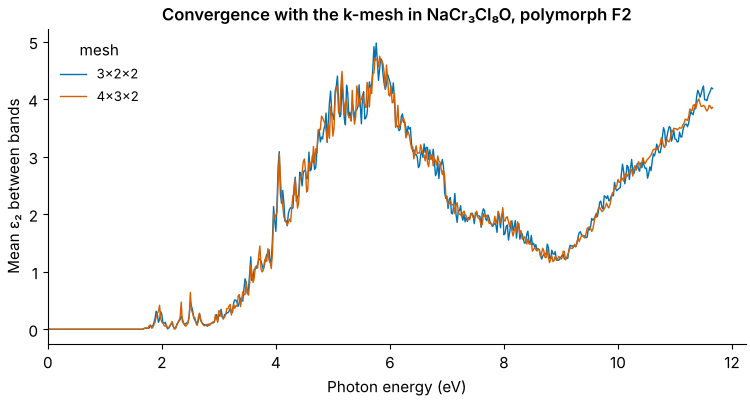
The mean ε₂ of transitions between bands on each k-mesh, as calculated, with no shift and no further smoothing.

#### The gap

The band edges were sought on the finer mesh and in a further run at the held density, at Γ and at the points where the band edges lay without a U. These are VASP's levels in eV round the gap, where the edges and the least direct gap lie.

```
 spin component 1
 k-point     2 :       0.0000   -0.5000    0.0000
  band No.  band energies     occupation
    119       2.5291      1.00000
    120       2.7079      1.00000
    121       4.4770      0.00000
    122       4.5185      0.00000
 spin component 1
 k-point     3 :       0.5000    0.0000   -0.5000
  band No.  band energies     occupation
    119       2.4971      1.00000
    120       2.6489      1.00000
    121       4.3389      0.00000
    122       4.4615      0.00000
 spin component 1
 k-point     1 :       0.0000    0.0000    0.0000
  band No.  band energies     occupation
    119       2.5213      1.00000
    120       2.6869      1.00000
    121       4.3616      0.00000
    122       4.4658      0.00000
```

So r²SCAN+rVV10+U has the valence top at (0, -0.5, 0), spin 1 and the conduction bottom at (0.5, 0, -0.5), spin 1, and its gap is 4.3389 − 2.7079 = 1.631 eV. The least direct gap is 1.675 eV, at Γ, spin 1.

A semilocal functional tends to make gaps too narrow, so the levels were calculated again in the hybrid HSE06, with no U. A gap needs fewer k-points than a spectrum does. It was run at 500 eV on a 3×2×1 mesh, with the points where the band edges lay without a U added at no weight where the mesh lacks them. r²SCAN+U was run first with the same settings and no rVV10, to give the starting orbitals and a gap to compare with.

```
 spin component 1
 k-point     1 :       0.0000    0.0000    0.0000
  band No.  band energies     occupation
    119       2.5299      1.00000
    120       2.6972      1.00000
    121       4.3704      0.00000
    122       4.4730      0.00000
 k-point     2 :       0.3333    0.0000    0.0000
  band No.  band energies     occupation
    119       2.5079      1.00000
    120       2.6745      1.00000
    121       4.3560      0.00000
    122       4.4700      0.00000
 k-point     3 :       0.0000    0.5000    0.0000
  band No.  band energies     occupation
    119       2.5376      1.00000
    120       2.7174      1.00000
    121       4.4835      0.00000
    122       4.5239      0.00000
 k-point     4 :       0.3333    0.5000    0.0000
  band No.  band energies     occupation
    119       2.5189      1.00000
    120       2.6724      1.00000
    121       4.4744      0.00000
    122       4.5217      0.00000
 k-point     5 :       0.5000    0.0000   -0.5000
  band No.  band energies     occupation
    119       2.5063      1.00000
    120       2.6597      1.00000
    121       4.3485      0.00000
    122       4.4690      0.00000
 spin component 2
 k-point     1 :       0.0000    0.0000    0.0000
  band No.  band energies     occupation
    101       1.4085      1.00000
    102       1.5336      1.00000
    103       5.5164      0.00000
    104       5.6340      0.00000
 k-point     2 :       0.3333    0.0000    0.0000
  band No.  band energies     occupation
    101       1.4011      1.00000
    102       1.5157      1.00000
    103       5.5458      0.00000
    104       5.5824      0.00000
 k-point     3 :       0.0000    0.5000    0.0000
  band No.  band energies     occupation
    101       1.3819      1.00000
    102       1.5240      1.00000
    103       5.4618      0.00000
    104       5.6197      0.00000
 k-point     4 :       0.3333    0.5000    0.0000
  band No.  band energies     occupation
    101       1.3874      1.00000
    102       1.5134      1.00000
    103       5.5397      0.00000
    104       5.6043      0.00000
 k-point     5 :       0.5000    0.0000   -0.5000
  band No.  band energies     occupation
    101       1.4063      1.00000
    102       1.5171      1.00000
    103       5.5050      0.00000
    104       5.5826      0.00000
```

Its gap is 4.3485 − 2.7174 = 1.631 eV, and its least direct gap among these few points 1.673 eV. The hybrid then took these settings and cycles.

```
ENCUT = 500
NBANDS = 144
ISPIN = 2
GGA = PE
LHFCALC = True
HFSCREEN = 0.20787
PRECFOCK = Fast
```

```
       N       E                     dE             d eps       ncg     rms          rms(c)
DAV:   1    -0.183296498540E+03   -0.18330E+03   -0.35616E+00  4368   0.172E+01    0.288E+00
DAV:   2    -0.183330879667E+03   -0.34381E-01   -0.22749E-01  5460   0.363E+00    0.284E+00
DAV:   3    -0.183329776155E+03    0.11035E-02   -0.24657E-02  5436   0.139E+00    0.229E+00
DAV:   4    -0.183328011872E+03    0.17643E-02   -0.27816E-03  3444   0.541E-01    0.172E+00
DAV:   5    -0.183326934611E+03    0.10773E-02   -0.29873E-03  2904   0.339E-01    0.128E+00
DAV:   6    -0.183326437660E+03    0.49695E-03   -0.92018E-04  2172   0.417E-01    0.959E-01
DAV:   7    -0.183326222146E+03    0.21551E-03   -0.89630E-04  2028   0.300E-01
   1 F= -.18332622E+03 E0= -.18332622E+03  d E =-.498825E-20  mag=    18.0000
```

These are its levels at every point that was run.

```
 spin component 1
 k-point     1 :       0.0000    0.0000    0.0000
  band No.  band energies     occupation
    119       1.7729      1.00000
    120       1.9536      1.00000
    121       4.6399      0.00000
    122       4.7510      0.00000
 k-point     2 :       0.3333    0.0000    0.0000
  band No.  band energies     occupation
    119       1.7492      1.00000
    120       1.9265      1.00000
    121       4.6189      0.00000
    122       4.7433      0.00000
 k-point     3 :       0.0000    0.5000    0.0000
  band No.  band energies     occupation
    119       1.7795      1.00000
    120       1.9815      1.00000
    121       4.7652      0.00000
    122       4.8110      0.00000
 k-point     4 :       0.3333    0.5000    0.0000
  band No.  band energies     occupation
    119       1.7596      1.00000
    120       1.9212      1.00000
    121       4.7482      0.00000
    122       4.8101      0.00000
 k-point     5 :       0.5000    0.0000   -0.5000
  band No.  band energies     occupation
    119       1.7496      1.00000
    120       1.9102      1.00000
    121       4.6074      0.00000
    122       4.7412      0.00000
 spin component 2
 k-point     1 :       0.0000    0.0000    0.0000
  band No.  band energies     occupation
    101       0.6983      1.00000
    102       0.8227      1.00000
    103       5.6841      0.00000
    104       5.7930      0.00000
 k-point     2 :       0.3333    0.0000    0.0000
  band No.  band energies     occupation
    101       0.6918      1.00000
    102       0.8050      1.00000
    103       5.7001      0.00000
    104       5.7320      0.00000
 k-point     3 :       0.0000    0.5000    0.0000
  band No.  band energies     occupation
    101       0.6645      1.00000
    102       0.8102      1.00000
    103       5.6307      0.00000
    104       5.7695      0.00000
 k-point     4 :       0.3333    0.5000    0.0000
  band No.  band energies     occupation
    101       0.6688      1.00000
    102       0.7988      1.00000
    103       5.6917      0.00000
    104       5.7565      0.00000
 k-point     5 :       0.5000    0.0000   -0.5000
  band No.  band energies     occupation
    101       0.6996      1.00000
    102       0.8032      1.00000
    103       5.6587      0.00000
    104       5.7300      0.00000
```

The valence top lies at (0, 0.5, 0) in spin 1 and the conduction bottom at (0.5, 0, -0.5) in spin 1, so the gap is 4.6074 − 1.9815 = 2.626 eV. Among these points the least direct gap is 2.686 eV, at Γ. At the same settings the hybrid thus changes the gap by +0.995 eV. Those settings, with no rVV10, a lower cutoff and fewer points, take the gap from r²SCAN+rVV10+U's 1.631 to 1.631 eV, which no error bar here covers. Against the gap of the spectrum's own bands, HSE06's lies 2.6259 − 1.6310 = 0.9949 eV higher. Moving all their empty levels up by that puts their least direct gap at 1.675 + 0.995 = 2.67 eV.

These are the gaps within each spin, from the levels of those two runs.

| Spin | r²SCAN+U (eV) | HSE06 (eV) | Change |
| --- | --- | --- | --- |
| 1 | 1.631 | 2.626 | +0.995 |
| 2 | 3.928 | 4.808 | +0.880 |

For an error bar both were run again on a 2×2×1 mesh. First r²SCAN+U, then HSE06:

```
 spin component 1
 k-point     3 :       0.0000    0.5000    0.0000
  band No.  band energies     occupation
    119       2.5373      1.00000
    120       2.7169      1.00000
    121       4.4819      0.00000
    122       4.5224      0.00000
 spin component 1
 k-point     5 :       0.5000    0.0000   -0.5000
  band No.  band energies     occupation
    119       2.5059      1.00000
    120       2.6591      1.00000
    121       4.3468      0.00000
    122       4.4674      0.00000
```

```
 spin component 1
 k-point     3 :       0.0000    0.5000    0.0000
  band No.  band energies     occupation
    119       1.7794      1.00000
    120       1.9813      1.00000
    121       4.7643      0.00000
    122       4.8100      0.00000
 spin component 1
 k-point     5 :       0.5000    0.0000   -0.5000
  band No.  band energies     occupation
    119       1.7492      1.00000
    120       1.9096      1.00000
    121       4.6066      0.00000
    122       4.7403      0.00000
```

Here the gaps are 4.3468 − 2.7169 = 1.630 eV and 4.6066 − 1.9813 = 2.625 eV, so the hybrid's change is +0.995 eV. HSE06's gaps on the two meshes differ by |2.6259 − 2.6253| = 0.0006 eV.

Spin–orbit coupling was left out, since without a U no p, d or f shell of arsenic or a heavier element makes up 5% of either band edge.

#### Which transitions are allowed

A transition's oscillator strength along an axis is f = ΔE |r|² / (ħ²/2m), with r the dipole between its two states, read from VASP's file WAVEDER. It is added up over degenerate levels, for one spin. ħ²/2m is 3.810 eV Å². Here and below, physical constants are CODATA's. V1 is the highest filled band and C1 the lowest empty one. Here a transition counts as allowed if f reaches 0.05 along some axis, as forbidden if it stays under 0.001, and as weak in between. These are the lowest at the points of the further run, among those from at most the 11 highest filled bands to at most the 7 lowest empty ones, with r²SCAN+rVV10+U's own energies.

At Γ:

| ΔE (eV) | Spin | From | To | r² along x, y, z (Å²) | f along x | f along y | f along z | Kind |
| --- | --- | --- | --- | --- | --- | --- | --- | --- |
| 1.675 | 1 | V1 (O p 51% and Cr d 44%) | C1 (Cr d 83% and Cl p 14%) | 0.0024, 0.0002, 0.0048 | 0.0010 | 0.0001 | 0.0021 | weak |
| 1.779 | 1 | V1 (O p 51% and Cr d 44%) | C2 (Cr d 83% and Cl p 15%) | 0.0043, 0.0007, 0.0071 | 0.0020 | 0.0003 | 0.0033 | weak |
| 1.840 | 1 | V2 (O p 53% and Cr d 42%) | C1 (Cr d 83% and Cl p 14%) | 0.0069, 0.0029, 0.0125 | 0.0033 | 0.0014 | 0.0060 | weak |
| 1.874 | 1 | V1 (O p 51% and Cr d 44%) | C3 (Cr d 81% and Cl p 17%) | 0.0005, 0.0004, 0.0032 | 0.0002 | 0.0002 | 0.0016 | weak |
| 1.944 | 1 | V2 (O p 53% and Cr d 42%) | C2 (Cr d 83% and Cl p 15%) | 0.0097, 0.0047, 0.0011 | 0.0050 | 0.0024 | 0.0005 | weak |
| 1.986 | 1 | V1 (O p 51% and Cr d 44%) | C4 (Cr d 81% and Cl p 17%) | 0.0105, 0.0030, 0.0117 | 0.0055 | 0.0015 | 0.0061 | weak |
| 2.039 | 1 | V2 (O p 53% and Cr d 42%) | C3 (Cr d 81% and Cl p 17%) | 0.0001, 0.0001, 0.0002 | 0.0000 | 0.0000 | 0.0001 | forbidden |
| 2.107 | 1 | V1 (O p 51% and Cr d 44%) | C5 (Cr d 85% and Cl p 14%) | 0.0117, 0.0023, 0.0000 | 0.0065 | 0.0013 | 0.0000 | weak |
| 2.152 | 1 | V2 (O p 53% and Cr d 42%) | C4 (Cr d 81% and Cl p 17%) | 0.0037, 0.0000, 0.0005 | 0.0021 | 0.0000 | 0.0003 | weak |
| 2.272 | 1 | V2 (O p 53% and Cr d 42%) | C5 (Cr d 85% and Cl p 14%) | 0.0004, 0.0010, 0.0062 | 0.0003 | 0.0006 | 0.0037 | weak |
| 2.297 | 1 | V1 (O p 51% and Cr d 44%) | C6 (Cr d 85% and Cl p 14%) | 0.0007, 0.0052, 0.0056 | 0.0004 | 0.0031 | 0.0034 | weak |
| 2.331 | 1 | V1 (O p 51% and Cr d 44%) | C7 (Cr d 83% and Cl p 15%) | 0.0044, 0.0001, 0.0081 | 0.0027 | 0.0001 | 0.0050 | weak |

At (0, -0.5, 0):

| ΔE (eV) | Spin | From | To | r² along x, y, z (Å²) | f along x | f along y | f along z | Kind |
| --- | --- | --- | --- | --- | --- | --- | --- | --- |
| 1.769 | 1 | V1 (O p 50% and Cr d 44%) | C1 (Cr d 82% and Cl p 16%) | 0.0057, 0.0000, 0.0027 | 0.0027 | 0.0000 | 0.0013 | weak |
| 1.811 | 1 | V1 (O p 50% and Cr d 44%) | C2 (Cr d 80% and Cl p 18%) | 0.0000, 0.0039, 0.0124 | 0.0000 | 0.0018 | 0.0059 | weak |
| 1.927 | 1 | V1 (O p 50% and Cr d 44%) | C3 (Cr d 82% and Cl p 16%) | 0.0380, 0.0086, 0.0097 | 0.0192 | 0.0043 | 0.0049 | weak |
| 1.948 | 1 | V2 (O p 53% and Cr d 42%) | C1 (Cr d 82% and Cl p 16%) | 0.0225, 0.0003, 0.0003 | 0.0115 | 0.0002 | 0.0001 | weak |
| 1.989 | 1 | V2 (O p 53% and Cr d 42%) | C2 (Cr d 80% and Cl p 18%) | 0.0111, 0.0104, 0.0057 | 0.0058 | 0.0054 | 0.0030 | weak |
| 2.019 | 1 | V1 (O p 50% and Cr d 44%) | C4 (Cr d 81% and Cl p 17%) | 0.0244, 0.0011, 0.0004 | 0.0129 | 0.0006 | 0.0002 | weak |
| 2.106 | 1 | V2 (O p 53% and Cr d 42%) | C3 (Cr d 82% and Cl p 16%) | 0.0029, 0.0010, 0.0010 | 0.0016 | 0.0006 | 0.0006 | weak |
| 2.123 | 1 | V1 (O p 50% and Cr d 44%) | C5 (Cr d 84% and Cl p 15%) | 0.0028, 0.0024, 0.0013 | 0.0015 | 0.0013 | 0.0007 | weak |
| 2.198 | 1 | V2 (O p 53% and Cr d 42%) | C4 (Cr d 81% and Cl p 17%) | 0.0071, 0.0000, 0.0043 | 0.0041 | 0.0000 | 0.0025 | weak |
| 2.301 | 1 | V2 (O p 53% and Cr d 42%) | C5 (Cr d 84% and Cl p 15%) | 0.0012, 0.0001, 0.0077 | 0.0007 | 0.0001 | 0.0046 | weak |
| 2.351 | 1 | V1 (O p 50% and Cr d 44%) | C6 (Cr d 84% and Cl p 15%) | 0.0003, 0.0016, 0.0009 | 0.0002 | 0.0010 | 0.0005 | weak |
| 2.386 | 1 | V1 (O p 50% and Cr d 44%) | C7 (Cr d 83% and Cl p 15%) | 0.0547, 0.0010, 0.0121 | 0.0343 | 0.0006 | 0.0076 | weak |

At (0.5, 0, -0.5):

| ΔE (eV) | Spin | From | To | r² along x, y, z (Å²) | f along x | f along y | f along z | Kind |
| --- | --- | --- | --- | --- | --- | --- | --- | --- |
| 1.690 | 1 | V1 (O p 51% and Cr d 45%) | C1 (Cr d 83% and Cl p 14%) | 0.0009, 0.0001, 0.0017 | 0.0004 | 0.0000 | 0.0008 | forbidden |
| 1.813 | 1 | V1 (O p 51% and Cr d 45%) | C2 (Cr d 82% and Cl p 15%) | 0.0004, 0.0000, 0.0007 | 0.0002 | 0.0000 | 0.0003 | forbidden |
| 1.842 | 1 | V2 (O p 52% and Cr d 43%) | C1 (Cr d 83% and Cl p 14%) | 0.0277, 0.0009, 0.0217 | 0.0134 | 0.0004 | 0.0105 | weak |
| 1.899 | 1 | V1 (O p 51% and Cr d 45%) | C3 (Cr d 82% and Cl p 16%) | 0.0062, 0.0009, 0.0013 | 0.0031 | 0.0005 | 0.0006 | weak |
| 1.964 | 1 | V2 (O p 52% and Cr d 43%) | C2 (Cr d 82% and Cl p 15%) | 0.0081, 0.0004, 0.0176 | 0.0042 | 0.0002 | 0.0091 | weak |
| 1.967 | 1 | V1 (O p 51% and Cr d 45%) | C4 (Cr d 82% and Cl p 16%) | 0.0111, 0.0100, 0.0103 | 0.0057 | 0.0052 | 0.0053 | weak |
| 2.050 | 1 | V2 (O p 52% and Cr d 43%) | C3 (Cr d 82% and Cl p 16%) | 0.0000, 0.0041, 0.0000 | 0.0000 | 0.0022 | 0.0000 | weak |
| 2.119 | 1 | V2 (O p 52% and Cr d 43%) | C4 (Cr d 82% and Cl p 16%) | 0.0004, 0.0032, 0.0031 | 0.0002 | 0.0018 | 0.0017 | weak |
| 2.183 | 1 | V1 (O p 51% and Cr d 45%) | C5 (Cr d 84% and Cl p 13%) | 0.0101, 0.0011, 0.0341 | 0.0058 | 0.0006 | 0.0195 | weak |
| 2.240 | 1 | V1 (O p 51% and Cr d 45%) | C6 (Cr d 85% and Cl p 13%) | 0.0253, 0.0009, 0.0148 | 0.0149 | 0.0005 | 0.0087 | weak |
| 2.335 | 1 | V2 (O p 52% and Cr d 43%) | C5 (Cr d 84% and Cl p 13%) | 0.0122, 0.0008, 0.0087 | 0.0075 | 0.0005 | 0.0053 | weak |
| 2.367 | 1 | V1 (O p 51% and Cr d 45%) | C7 (Cr d 84% and Cl p 14%) | 0.0110, 0.0081, 0.0007 | 0.0068 | 0.0050 | 0.0005 | weak |

The lowest transition, at Γ, goes from O p 51% and Cr d 44% to Cr d 83% and Cl p 14%. It is weak, with f = 0.002 along z. None of the transitions listed is allowed.

#### The spectrum

These are rows of VASP's imaginary part, every 0.1 eV and then every 0.5, on the 4×3×2 mesh, from just under the gap, before any shift.

```
  frequency dependent IMAGINARY DIELECTRIC FUNCTION (independent particle, no local field effects) density-density
     E(ev)      X         Y         Z        XY        YZ        ZX
    1.400000    0.000000    0.000000    0.000000    0.000000    0.000000    0.000000
    1.500000    0.000000    0.000000    0.000000    0.000000    0.000000    0.000000
    1.600000    0.000000    0.000000    0.000000    0.000000    0.000000    0.000000
    1.700000    0.023004    0.005982    0.023065   -0.001794    0.006542    0.008903
    1.800000    0.104235    0.057660    0.069830   -0.042624    0.021943   -0.010572
    1.900000    0.339273    0.115629    0.168578   -0.085911    0.108734   -0.050833
    2.000000    0.217130    0.060930    0.072615   -0.101323    0.057392   -0.093593
    2.100000    0.000000    0.000000    0.000000    0.000000    0.000000    0.000000
    2.200000    0.048586    0.019727    0.052786   -0.005216   -0.000474    0.031880
    2.300000    0.207403    0.086647    0.158440    0.016100    0.032811    0.147407
    2.400000    0.106937    0.052433    0.025436   -0.015695    0.018660    0.029614
    2.500000    1.734557    0.402522    0.250570   -0.656236   -0.104686    0.462174
    2.600000    0.088071    0.067062    0.151175   -0.017590    0.055140   -0.042429
    2.700000    0.110621    0.065132    0.180419   -0.037194    0.068435   -0.078812
    2.800000    0.074434    0.092572    0.088065   -0.007127    0.054690   -0.037607
    2.900000    0.088503    0.089409    0.135457    0.037890    0.023533    0.009352
    3.000000    0.346371    0.253799    0.451391    0.063348    0.068437   -0.183570
    3.100000    0.257038    0.169401    0.216733    0.019008    0.068434   -0.012722
    3.200000    0.578419    0.443851    0.452258    0.159767    0.039419   -0.052604
    3.300000    0.463232    0.406330    0.394703    0.033435    0.117398   -0.023575
    3.400000    0.436718    0.549045    0.665602   -0.052800    0.199224   -0.104535
    3.500000    0.585367    0.549175    0.610216    0.081130    0.159554    0.111746
    3.600000    0.793160    0.792908    0.606281    0.184514    0.025020   -0.062230
    3.700000    1.502165    1.445244    0.933048    0.079906   -0.033270    0.092198
    3.800000    1.085677    1.288473    1.151280    0.348634    0.223659   -0.076955
    3.900000    1.115358    1.280338    1.133528   -0.018978    0.344278   -0.192504
    4.000000    1.064538    1.656647    3.401921   -0.302299    1.518147   -0.757082
    4.100000    2.173421    2.313005    2.301148    0.136135    1.318909    0.131822
    4.200000    2.006736    1.581315    2.095156    0.333159    0.823803    0.407902
    4.300000    2.261831    2.288135    2.556934    0.127843    1.247683    0.153545
    4.400000    2.482135    1.945711    1.942022   -0.081864    0.540984    0.056619
    4.500000    3.597113    2.653233    2.577391    0.138021    1.017944   -0.095181
    4.600000    3.195212    2.382674    2.674204    0.084532    0.466071   -0.133873
    4.700000    3.811867    3.201991    3.259328   -0.240480    0.699324    0.013962
    4.800000    4.381491    3.253305    3.270992   -0.541255    0.405766    0.672448
    4.900000    3.329716    2.659948    3.476243   -0.239238    0.391442    0.208663
    5.000000    3.392841    3.415687    3.116271   -0.259255    0.859853    0.143801
    5.100000    3.964373    3.477102    3.638952   -0.245553    0.702274    0.239804
    5.200000    4.006122    3.141120    3.695300   -0.046814    0.814895   -0.107896
    5.300000    3.930290    3.484914    3.808374    0.088378    0.779497    0.057053
    5.400000    4.313007    3.330569    3.351402   -0.315366    0.566542    0.170601
    5.500000    4.438960    3.662974    3.700402    0.057132    0.474512    0.225089
    5.600000    4.451978    3.949390    4.157235   -0.127824    0.442158    0.139080
    5.700000    4.355977    4.534288    4.627624   -0.244300    0.315242    0.006998
    5.800000    4.239288    4.392341    4.927581    0.017542    0.124673   -0.021219
    5.900000    4.042391    4.662033    4.529024    0.039340    0.749444    0.025573
    6.000000    4.193386    3.778253    4.061424    0.177135    0.479482    0.249271
    6.100000    3.542244    3.352379    3.188570    0.137577    0.319166    0.095122
    6.200000    3.909809    3.388062    3.566904    0.004152    0.717429   -0.276247
    6.300000    3.617066    3.209854    3.254062    0.120451    0.164610   -0.016677
    6.400000    3.680125    3.064738    2.986589   -0.113253    0.102771   -0.051377
    6.500000    3.311204    2.949365    2.923799   -0.078480   -0.117556    0.139248
    6.600000    2.942661    2.943660    3.115498   -0.148189   -0.089496   -0.081555
    6.700000    3.474997    2.776114    2.952462   -0.239344   -0.058047   -0.071725
    6.800000    2.546710    3.368337    3.104931   -0.108196   -0.080474    0.234504
    6.900000    2.244554    2.956924    3.062667   -0.212355   -0.153434    0.174937
    7.000000    2.096019    2.374424    2.296533   -0.071214   -0.186294    0.135846
    7.100000    2.057527    2.318317    2.202735   -0.167486   -0.365071    0.212845
    7.200000    2.058827    2.087780    1.948442   -0.312828   -0.327542    0.219199
    7.300000    2.024435    2.214924    2.058260   -0.281985   -0.399020    0.149265
    7.400000    1.787010    1.959715    1.834824    0.006523   -0.354437    0.010469
    7.500000    1.857098    2.105052    1.818774    0.031700   -0.366303   -0.078042
    7.600000    1.736620    1.927819    1.620375    0.108744   -0.371396   -0.003216
    7.700000    1.777652    2.298357    1.956695    0.279003   -0.563418   -0.186417
    7.800000    1.566579    1.966404    1.916248    0.128574   -0.346575   -0.126680
    7.900000    1.872088    2.244020    2.112897    0.228985   -0.359401   -0.118083
    8.000000    1.887858    1.836876    1.967199   -0.055034   -0.269248    0.041446
    8.100000    1.576113    1.701369    1.942430   -0.005618   -0.190692    0.019086
    8.200000    1.700326    1.747687    1.874208   -0.077022    0.002138    0.043255
    8.300000    1.797789    1.692723    1.804221   -0.090549   -0.098986   -0.006273
    8.400000    1.441603    1.508934    1.311497    0.047611   -0.083883    0.018416
    8.500000    1.186632    1.407687    1.436980    0.000059   -0.135067   -0.013224
    8.600000    1.332779    1.457957    1.463719    0.112975   -0.062873   -0.098269
    8.700000    1.375270    1.423876    1.276744    0.109564   -0.002363   -0.059275
    8.800000    1.175946    1.160547    1.128795    0.060382   -0.001944   -0.025482
    8.900000    1.288770    1.313871    1.258076    0.126855    0.067139   -0.026513
    9.000000    1.284249    1.249662    1.131197    0.033753   -0.057471   -0.005400
    9.100000    1.249692    1.186111    1.309838    0.034046   -0.024957   -0.036534
    9.200000    1.373013    1.413402    1.384003    0.060458   -0.010479   -0.022133
    9.300000    1.486004    1.658062    1.668368    0.028986    0.031751   -0.009109
    9.400000    1.516328    1.607877    1.696501   -0.020848   -0.017731    0.019090
    9.500000    1.768602    1.838747    1.756177   -0.059745    0.093054   -0.075306
    9.600000    1.945270    1.910461    2.059044    0.004223   -0.102216    0.074579
    9.700000    2.016806    2.086317    2.101836   -0.006533   -0.026154   -0.018175
    9.800000    2.097579    2.326605    2.174090    0.016134   -0.057497   -0.030678
    9.900000    2.205419    2.360892    2.436352    0.060528   -0.086668   -0.033362
   10.000000    2.687061    2.608093    2.606464   -0.019131   -0.031244   -0.104424
   10.100000    2.633693    2.636235    2.432605    0.067730   -0.056964   -0.035465
   10.200000    2.676416    2.703012    2.681994    0.040753    0.004455    0.155865
   10.300000    2.912159    2.838095    2.840694   -0.048753   -0.007375    0.004060
   10.400000    2.939496    2.852765    2.648602   -0.026667   -0.005656   -0.156846
   10.500000    2.938940    2.892266    3.006739    0.015340   -0.054183   -0.196967
   10.600000    2.990137    3.086195    3.154043    0.120699   -0.030586   -0.103514
   10.700000    3.154510    3.064031    3.140269    0.010073    0.025606    0.040384
   10.800000    3.310870    3.007408    3.227023    0.017137   -0.001682    0.047673
   10.900000    3.360028    3.133280    3.249816   -0.134155    0.022756   -0.003753
   11.000000    3.492309    3.530633    3.386014   -0.087473   -0.031333   -0.005092
   11.100000    3.434401    3.506216    3.577367   -0.007506   -0.102337    0.028184
   11.200000    3.546573    3.653324    3.745001    0.004121    0.036670    0.106298
   11.300000    3.791488    3.810196    3.819933   -0.174332   -0.001949    0.056552
   11.400000    3.893651    4.035309    3.984625   -0.093774    0.031466    0.088612
   11.500000    3.857224    3.983903    3.913472    0.079562   -0.072979    0.158573
   11.600000    3.882184    3.910016    3.862109   -0.020164   -0.051774   -0.011214
   12.000000    4.364275    4.277723    4.106595    0.099404   -0.267463   -0.136495
   12.500000    4.137672    4.141356    3.975935   -0.134494   -0.070684   -0.010064
   13.000000    3.646514    3.922339    3.922722    0.070264    0.160007    0.013700
   13.500000    3.626373    3.702765    3.807295    0.167816    0.075335   -0.045021
   14.000000    3.389946    3.462795    3.540849    0.060275   -0.028343   -0.174174
   14.500000    3.138208    3.134733    3.114742   -0.063305    0.003138    0.016839
   15.000000    2.659295    2.752171    2.817533   -0.173027   -0.001083    0.084372
   15.500000    2.371472    2.280330    2.336024    0.003952    0.007966    0.001138
   16.000000    1.819419    1.857358    1.903778   -0.000311    0.057649   -0.032499
   16.500000    1.638060    1.567805    1.569433    0.051882    0.008542   -0.025430
   17.000000    1.276392    1.327287    1.301616    0.080987    0.019120   -0.040423
   17.500000    1.125184    1.199272    1.142655    0.056151    0.001092   -0.005573
   18.000000    0.928732    1.000205    1.013056    0.020928   -0.012869   -0.012779
   18.500000    0.895439    0.967982    0.985750    0.048156   -0.029983   -0.015172
   19.000000    0.915831    0.922434    0.938610    0.030865   -0.062178   -0.002137
   19.500000    0.793988    0.832785    0.810174    0.043995   -0.076057   -0.005030
   20.000000    0.688793    0.752138    0.717890    0.013386   -0.067873   -0.025626
   20.500000    0.621221    0.659678    0.631108    0.005540   -0.039972   -0.012510
   21.000000    0.553153    0.533737    0.547458    0.034590   -0.000797   -0.002991
   21.500000    0.486331    0.493961    0.494454    0.014481   -0.000017   -0.020009
   22.000000    0.436273    0.445615    0.447033    0.026863   -0.004326   -0.016720
   22.500000    0.410624    0.389304    0.401470    0.005668   -0.007250   -0.024118
   23.000000    0.362080    0.340898    0.336823    0.011820   -0.007998   -0.002323
   23.500000    0.300552    0.299411    0.307275    0.006724   -0.005203   -0.008643
   24.000000    0.313374    0.300513    0.290429    0.008254   -0.007583    0.009556
```

Every transition under 30 eV was moved up by the 0.995 eV that brings the gap to HSE06's, with its dipole kept, and ε₁ was found again. That takes the mean static permittivity from 4.04 to 3.68, with principal values from 3.50 to 3.82.

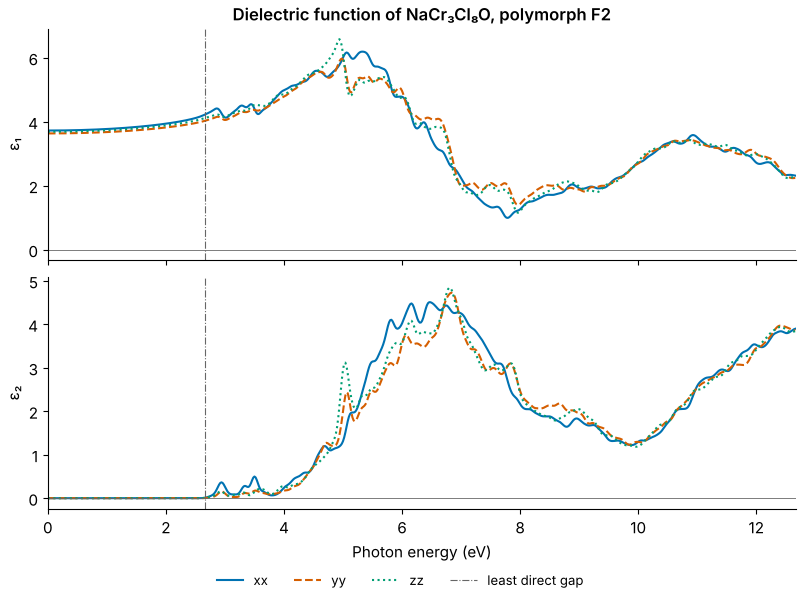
The real (top) and imaginary (bottom) diagonal parts of the dielectric tensor from independent transitions in r²SCAN+rVV10+U, moved up by 0.99 eV to HSE06's gap, smoothed by 0.05 eV.

The table gives the tensor that results, in the axes above, each value as a mean over 0.02 eV. The complex index is n + ik = √ε, the absorption coefficient is α = 4πk/λ, and the reflectance face on is |(√ε − 1)/(√ε + 1)|². In the table n, k and α are those of the mean of the tensor's diagonal, and R is the mean over its three principal polarisations.

| Energy (eV) | ε₁ xx | ε₁ yy | ε₁ zz | ε₁ xy | ε₁ xz | ε₁ yz | ε₂ xx | ε₂ yy | ε₂ zz | ε₂ xy | ε₂ xz | ε₂ yz | n | k | α (1/µm) | R (%) |
| --- | --- | --- | --- | --- | --- | --- | --- | --- | --- | --- | --- | --- | --- | --- | --- | --- |
| 0.0 | 3.72 | 3.63 | 3.69 | -0.01 | 0.01 | 0.16 | 0.00 | 0.00 | 0.00 | 0.00 | 0.00 | 0.00 | 1.919 | 0.000 | 0.00 | 9.9 |
| 0.5 | 3.74 | 3.64 | 3.70 | -0.01 | 0.01 | 0.16 | 0.00 | 0.00 | 0.00 | 0.00 | 0.00 | 0.00 | 1.922 | 0.000 | 0.00 | 9.9 |
| 1.0 | 3.77 | 3.68 | 3.73 | -0.01 | 0.01 | 0.17 | 0.00 | 0.00 | 0.00 | 0.00 | 0.00 | 0.00 | 1.930 | 0.000 | 0.00 | 10.1 |
| 1.5 | 3.84 | 3.73 | 3.79 | -0.01 | 0.01 | 0.18 | 0.00 | 0.00 | 0.00 | 0.00 | 0.00 | 0.00 | 1.946 | 0.000 | 0.00 | 10.3 |
| 1.7 | 3.87 | 3.76 | 3.82 | -0.01 | 0.01 | 0.18 | 0.00 | 0.00 | 0.00 | 0.00 | 0.00 | 0.00 | 1.954 | 0.000 | 0.00 | 10.4 |
| 1.8 | 3.89 | 3.78 | 3.84 | -0.01 | 0.02 | 0.19 | 0.00 | 0.00 | 0.00 | 0.00 | 0.00 | 0.00 | 1.959 | 0.000 | 0.00 | 10.5 |
| 1.9 | 3.91 | 3.80 | 3.86 | -0.01 | 0.02 | 0.19 | 0.00 | 0.00 | 0.00 | 0.00 | 0.00 | 0.00 | 1.964 | 0.000 | 0.00 | 10.6 |
| 2.0 | 3.94 | 3.82 | 3.88 | -0.01 | 0.02 | 0.19 | 0.00 | 0.00 | 0.00 | 0.00 | 0.00 | 0.00 | 1.970 | 0.000 | 0.00 | 10.7 |
| 2.1 | 3.97 | 3.84 | 3.91 | -0.01 | 0.02 | 0.20 | 0.00 | 0.00 | 0.00 | 0.00 | 0.00 | 0.00 | 1.976 | 0.000 | 0.00 | 10.7 |
| 2.2 | 4.00 | 3.87 | 3.93 | -0.02 | 0.02 | 0.20 | 0.00 | 0.00 | 0.00 | 0.00 | 0.00 | 0.00 | 1.983 | 0.000 | 0.00 | 10.8 |
| 2.3 | 4.03 | 3.89 | 3.96 | -0.02 | 0.02 | 0.21 | 0.00 | 0.00 | 0.00 | 0.00 | 0.00 | 0.00 | 1.990 | 0.000 | 0.00 | 11.0 |
| 2.4 | 4.07 | 3.92 | 4.00 | -0.02 | 0.02 | 0.22 | 0.00 | 0.00 | 0.00 | 0.00 | 0.00 | 0.00 | 1.999 | 0.000 | 0.00 | 11.1 |
| 2.5 | 4.11 | 3.96 | 4.03 | -0.02 | 0.02 | 0.22 | 0.00 | 0.00 | 0.00 | 0.00 | 0.00 | 0.00 | 2.008 | 0.000 | 0.00 | 11.2 |
| 2.6 | 4.17 | 4.00 | 4.08 | -0.02 | 0.03 | 0.24 | 0.00 | 0.00 | 0.00 | 0.00 | 0.00 | 0.00 | 2.020 | 0.000 | 0.00 | 11.4 |
| 2.7 | 4.25 | 4.05 | 4.14 | -0.03 | 0.03 | 0.25 | 0.02 | 0.01 | 0.02 | 0.00 | 0.01 | 0.01 | 2.036 | 0.004 | 0.12 | 11.6 |
| 2.8 | 4.31 | 4.09 | 4.17 | -0.01 | 0.04 | 0.27 | 0.08 | 0.05 | 0.06 | -0.03 | 0.00 | 0.02 | 2.046 | 0.015 | 0.41 | 11.8 |
| 2.9 | 4.49 | 4.21 | 4.27 | -0.04 | -0.01 | 0.32 | 0.37 | 0.13 | 0.18 | -0.10 | -0.07 | 0.12 | 2.079 | 0.054 | 1.59 | 12.3 |
| 3.0 | 4.05 | 4.01 | 4.13 | -0.07 | -0.01 | 0.16 | 0.23 | 0.06 | 0.07 | -0.10 | -0.09 | 0.06 | 2.015 | 0.030 | 0.91 | 11.3 |
| 3.1 | 4.24 | 4.13 | 4.23 | -0.01 | 0.05 | 0.21 | 0.04 | 0.01 | 0.02 | 0.01 | 0.02 | 0.00 | 2.050 | 0.006 | 0.20 | 11.8 |
| 3.2 | 4.31 | 4.20 | 4.21 | -0.03 | 0.02 | 0.25 | 0.05 | 0.01 | 0.06 | 0.00 | 0.03 | 0.00 | 2.059 | 0.010 | 0.32 | 12.0 |
| 3.3 | 4.63 | 4.36 | 4.41 | -0.04 | 0.11 | 0.28 | 0.23 | 0.09 | 0.17 | 0.01 | 0.16 | 0.03 | 2.114 | 0.038 | 1.28 | 12.8 |
| 3.4 | 4.41 | 4.31 | 4.36 | -0.15 | -0.09 | 0.25 | 0.11 | 0.05 | 0.03 | -0.02 | 0.03 | 0.02 | 2.088 | 0.015 | 0.53 | 12.4 |
| 3.5 | 4.39 | 4.38 | 4.54 | -0.03 | -0.09 | 0.30 | 1.18 | 0.30 | 0.21 | -0.46 | 0.30 | -0.06 | 2.111 | 0.133 | 4.73 | 13.2 |
| 3.6 | 4.31 | 4.35 | 4.44 | 0.07 | -0.14 | 0.35 | 0.07 | 0.06 | 0.15 | -0.01 | -0.03 | 0.05 | 2.091 | 0.022 | 0.82 | 12.4 |
| 3.7 | 4.39 | 4.42 | 4.45 | 0.13 | 0.03 | 0.25 | 0.10 | 0.07 | 0.17 | -0.03 | -0.07 | 0.07 | 2.103 | 0.026 | 0.98 | 12.6 |
| 3.8 | 4.62 | 4.55 | 4.68 | 0.07 | 0.00 | 0.30 | 0.07 | 0.09 | 0.09 | -0.01 | -0.03 | 0.06 | 2.148 | 0.020 | 0.77 | 13.3 |
| 3.9 | 4.83 | 4.66 | 4.89 | 0.05 | -0.09 | 0.30 | 0.09 | 0.09 | 0.15 | 0.04 | 0.00 | 0.02 | 2.190 | 0.026 | 1.01 | 13.9 |
| 4.0 | 5.03 | 4.82 | 4.88 | 0.04 | 0.02 | 0.40 | 0.33 | 0.24 | 0.40 | 0.05 | -0.14 | 0.08 | 2.217 | 0.072 | 2.93 | 14.3 |
| 4.1 | 5.10 | 4.94 | 5.04 | 0.06 | 0.00 | 0.41 | 0.27 | 0.17 | 0.22 | 0.02 | -0.02 | 0.07 | 2.243 | 0.049 | 2.05 | 14.7 |
| 4.2 | 5.06 | 4.96 | 5.02 | -0.04 | -0.06 | 0.40 | 0.47 | 0.33 | 0.35 | 0.10 | -0.05 | 0.04 | 2.241 | 0.086 | 3.66 | 14.7 |
| 4.3 | 5.28 | 5.24 | 5.26 | -0.05 | 0.06 | 0.44 | 0.46 | 0.37 | 0.39 | 0.03 | -0.03 | 0.10 | 2.295 | 0.089 | 3.86 | 15.5 |
| 4.4 | 5.35 | 5.42 | 5.52 | 0.12 | 0.08 | 0.48 | 0.48 | 0.53 | 0.64 | -0.01 | -0.06 | 0.16 | 2.333 | 0.118 | 5.28 | 16.1 |
| 4.5 | 5.53 | 5.43 | 5.37 | 0.09 | -0.12 | 0.35 | 0.64 | 0.58 | 0.65 | 0.10 | 0.08 | 0.16 | 2.337 | 0.133 | 6.08 | 16.2 |
| 4.6 | 5.54 | 5.42 | 5.67 | 0.08 | 0.02 | 0.64 | 0.92 | 0.87 | 0.71 | 0.09 | -0.05 | 0.02 | 2.360 | 0.176 | 8.21 | 16.6 |
| 4.7 | 5.49 | 5.50 | 5.84 | 0.02 | 0.01 | 0.84 | 1.51 | 1.50 | 0.98 | 0.10 | 0.13 | 0.00 | 2.385 | 0.279 | 13.30 | 17.3 |
| 4.8 | 5.60 | 5.46 | 6.06 | -0.08 | -0.27 | 0.83 | 1.11 | 1.30 | 1.18 | 0.32 | -0.09 | 0.23 | 2.402 | 0.249 | 12.11 | 17.3 |
| 4.9 | 5.65 | 5.58 | 6.35 | -0.23 | 0.12 | 1.32 | 1.10 | 1.19 | 1.12 | 0.00 | -0.17 | 0.32 | 2.432 | 0.234 | 11.60 | 17.6 |
| 5.0 | 5.97 | 6.06 | 6.30 | -0.02 | 0.37 | 1.24 | 1.11 | 1.64 | 3.24 | -0.25 | -0.66 | 1.43 | 2.504 | 0.399 | 20.21 | 19.5 |
| 5.1 | 6.21 | 4.41 | 4.50 | -0.16 | 0.31 | -0.40 | 2.21 | 2.28 | 2.31 | 0.11 | 0.16 | 1.33 | 2.298 | 0.493 | 25.49 | 18.0 |
| 5.2 | 6.00 | 5.23 | 4.98 | 0.01 | 0.16 | -0.08 | 1.91 | 1.61 | 1.96 | 0.36 | 0.39 | 0.82 | 2.357 | 0.387 | 20.42 | 17.6 |
| 5.3 | 6.25 | 5.42 | 5.47 | -0.30 | 0.24 | 0.00 | 2.31 | 2.21 | 2.48 | 0.09 | 0.17 | 1.15 | 2.438 | 0.478 | 25.69 | 19.3 |
| 5.4 | 6.39 | 5.60 | 5.32 | -0.40 | -0.06 | -0.16 | 2.73 | 2.02 | 2.15 | -0.18 | 0.05 | 0.55 | 2.448 | 0.470 | 25.73 | 19.2 |
| 5.5 | 5.65 | 5.06 | 5.01 | -0.08 | 0.14 | -0.35 | 3.49 | 2.66 | 2.58 | 0.15 | -0.04 | 0.95 | 2.371 | 0.614 | 34.23 | 19.5 |
| 5.6 | 5.75 | 5.35 | 5.35 | -0.53 | 0.17 | -0.31 | 3.38 | 2.45 | 2.69 | -0.04 | -0.07 | 0.47 | 2.414 | 0.588 | 33.39 | 19.6 |
| 5.7 | 5.70 | 5.23 | 5.54 | -0.17 | 0.17 | -0.18 | 3.47 | 2.91 | 2.97 | -0.24 | 0.01 | 0.48 | 2.429 | 0.642 | 37.09 | 20.2 |
| 5.8 | 5.24 | 5.02 | 5.19 | -0.21 | 0.48 | 0.07 | 4.43 | 3.31 | 3.35 | -0.52 | 0.64 | 0.46 | 2.397 | 0.771 | 45.34 | 20.9 |
| 5.9 | 4.82 | 4.88 | 4.95 | -0.14 | 0.03 | 0.26 | 3.56 | 2.80 | 3.65 | -0.35 | 0.32 | 0.43 | 2.323 | 0.718 | 42.92 | 19.6 |
| 6.0 | 4.80 | 4.95 | 4.73 | 0.02 | -0.18 | 0.20 | 3.53 | 3.47 | 3.18 | -0.37 | 0.12 | 0.84 | 2.315 | 0.733 | 44.55 | 19.7 |
| 6.1 | 4.58 | 4.15 | 4.48 | 0.14 | -0.19 | -0.13 | 4.03 | 3.55 | 3.73 | -0.20 | 0.20 | 0.83 | 2.258 | 0.835 | 51.60 | 20.2 |
| 6.2 | 3.81 | 4.39 | 3.72 | -0.14 | -0.25 | -0.46 | 4.26 | 3.28 | 3.80 | -0.21 | -0.07 | 0.80 | 2.175 | 0.869 | 54.60 | 20.0 |
| 6.3 | 3.84 | 4.14 | 4.09 | 0.27 | -0.17 | -0.37 | 3.88 | 3.43 | 3.69 | 0.02 | -0.07 | 0.72 | 2.176 | 0.843 | 53.86 | 19.6 |
| 6.4 | 4.41 | 4.26 | 3.92 | 0.19 | 0.17 | -0.64 | 4.54 | 3.41 | 3.54 | -0.34 | 0.14 | 0.54 | 2.222 | 0.861 | 55.86 | 20.3 |
| 6.5 | 3.46 | 4.10 | 3.75 | 0.35 | -0.10 | -0.53 | 4.52 | 3.76 | 3.77 | 0.13 | 0.19 | 0.53 | 2.154 | 0.933 | 61.45 | 20.6 |
| 6.6 | 3.19 | 4.11 | 3.85 | 0.09 | -0.08 | -0.44 | 4.56 | 3.97 | 4.27 | -0.15 | 0.20 | 0.40 | 2.165 | 0.985 | 65.90 | 21.4 |
| 6.7 | 3.26 | 4.01 | 3.85 | 0.25 | -0.18 | -0.72 | 4.38 | 4.44 | 4.52 | -0.22 | 0.07 | 0.31 | 2.179 | 1.020 | 69.24 | 22.1 |
| 6.8 | 2.70 | 3.32 | 3.02 | 0.18 | -0.05 | -0.01 | 4.34 | 4.57 | 4.93 | 0.03 | -0.08 | 0.20 | 2.064 | 1.118 | 77.02 | 22.4 |
| 6.9 | 2.64 | 2.32 | 2.04 | 0.22 | 0.05 | -0.27 | 4.13 | 4.62 | 4.40 | 0.09 | 0.01 | 0.75 | 1.910 | 1.147 | 80.25 | 21.9 |
| 7.0 | 2.39 | 1.90 | 2.12 | 0.14 | -0.11 | -0.80 | 4.25 | 3.87 | 4.17 | 0.24 | 0.17 | 0.49 | 1.838 | 1.115 | 79.08 | 21.3 |
| 7.1 | 1.90 | 1.91 | 1.74 | -0.25 | -0.27 | -0.42 | 3.78 | 3.49 | 3.35 | 0.14 | 0.07 | 0.35 | 1.710 | 1.036 | 74.53 | 19.0 |
| 7.2 | 1.88 | 2.30 | 1.73 | -0.08 | 0.07 | -0.78 | 3.88 | 3.43 | 3.52 | -0.01 | -0.26 | 0.68 | 1.744 | 1.036 | 75.58 | 19.4 |
| 7.3 | 1.66 | 2.00 | 1.76 | -0.12 | -0.01 | -0.89 | 3.66 | 3.28 | 3.24 | 0.10 | -0.02 | 0.15 | 1.681 | 1.009 | 74.68 | 18.7 |
| 7.4 | 1.35 | 1.86 | 1.93 | 0.01 | 0.06 | -0.79 | 3.55 | 2.93 | 2.88 | -0.11 | -0.04 | 0.07 | 1.624 | 0.960 | 72.01 | 17.4 |
| 7.5 | 1.29 | 2.17 | 2.08 | 0.02 | 0.06 | -0.71 | 3.29 | 2.97 | 2.94 | -0.03 | 0.13 | -0.12 | 1.648 | 0.931 | 70.74 | 16.9 |
| 7.6 | 1.40 | 1.93 | 1.79 | -0.10 | -0.01 | -0.61 | 2.97 | 2.96 | 3.07 | -0.16 | -0.06 | -0.08 | 1.605 | 0.934 | 71.93 | 16.5 |
| 7.7 | 1.24 | 2.08 | 1.96 | -0.02 | 0.10 | -0.53 | 3.33 | 2.79 | 2.92 | -0.23 | -0.03 | -0.06 | 1.621 | 0.930 | 72.57 | 16.6 |
| 7.8 | 0.92 | 2.02 | 1.84 | -0.03 | 0.04 | -0.46 | 2.50 | 3.19 | 3.03 | -0.10 | 0.20 | -0.08 | 1.567 | 0.929 | 73.42 | 16.3 |
| 7.9 | 1.26 | 1.42 | 1.25 | 0.04 | -0.09 | -0.64 | 2.27 | 2.96 | 3.06 | -0.20 | 0.14 | -0.10 | 1.479 | 0.935 | 74.86 | 16.1 |
| 8.0 | 1.22 | 1.39 | 1.15 | 0.05 | 0.10 | -0.60 | 2.08 | 2.36 | 2.25 | -0.08 | 0.16 | -0.23 | 1.381 | 0.807 | 65.43 | 13.1 |
| 8.1 | 1.45 | 1.61 | 1.43 | -0.06 | -0.07 | -0.55 | 2.03 | 2.27 | 2.18 | -0.17 | 0.15 | -0.36 | 1.437 | 0.753 | 61.80 | 11.9 |
| 8.2 | 1.42 | 1.66 | 1.55 | 0.06 | -0.19 | -0.31 | 2.03 | 2.09 | 1.99 | -0.30 | 0.16 | -0.31 | 1.431 | 0.711 | 59.09 | 10.8 |
| 8.3 | 1.60 | 1.88 | 1.64 | 0.28 | -0.14 | -0.34 | 1.98 | 2.13 | 2.01 | -0.25 | 0.12 | -0.36 | 1.478 | 0.690 | 58.06 | 10.7 |
| 8.4 | 1.73 | 2.03 | 1.83 | 0.36 | -0.19 | -0.36 | 1.87 | 2.03 | 1.90 | 0.01 | 0.03 | -0.37 | 1.509 | 0.640 | 54.52 | 10.1 |
| 8.5 | 1.78 | 2.02 | 1.90 | 0.24 | -0.15 | -0.25 | 1.91 | 2.16 | 1.89 | 0.01 | -0.04 | -0.39 | 1.524 | 0.651 | 56.08 | 10.3 |
| 8.6 | 1.72 | 2.05 | 1.98 | 0.17 | -0.13 | -0.18 | 1.75 | 2.01 | 1.66 | 0.13 | -0.03 | -0.39 | 1.509 | 0.599 | 52.24 | 9.3 |
| 8.7 | 1.76 | 1.87 | 2.05 | 0.12 | -0.03 | -0.07 | 1.75 | 2.24 | 1.90 | 0.23 | -0.14 | -0.50 | 1.519 | 0.646 | 57.00 | 10.1 |
| 8.8 | 1.96 | 1.92 | 2.19 | 0.02 | 0.00 | 0.07 | 1.56 | 1.96 | 1.95 | 0.14 | -0.10 | -0.34 | 1.540 | 0.592 | 52.81 | 9.5 |
| 8.9 | 2.07 | 1.89 | 2.08 | -0.10 | 0.01 | -0.02 | 1.88 | 2.16 | 2.04 | 0.18 | -0.08 | -0.36 | 1.561 | 0.649 | 58.58 | 10.6 |
| 9.0 | 1.81 | 1.90 | 1.91 | -0.15 | 0.03 | 0.11 | 1.80 | 1.86 | 2.01 | -0.02 | 0.00 | -0.22 | 1.505 | 0.627 | 57.21 | 9.8 |
| 9.1 | 1.94 | 1.74 | 1.89 | -0.07 | 0.02 | 0.15 | 1.67 | 1.76 | 1.98 | -0.01 | 0.04 | -0.19 | 1.491 | 0.606 | 55.88 | 9.3 |
| 9.2 | 1.98 | 2.05 | 1.88 | -0.02 | -0.04 | 0.07 | 1.66 | 1.74 | 1.83 | -0.07 | 0.05 | -0.03 | 1.517 | 0.574 | 53.54 | 9.0 |
| 9.3 | 1.87 | 1.94 | 1.75 | 0.18 | -0.10 | 0.07 | 1.69 | 1.64 | 1.71 | -0.07 | -0.01 | -0.08 | 1.476 | 0.569 | 53.64 | 8.6 |
| 9.4 | 1.95 | 2.02 | 1.95 | 0.20 | -0.11 | -0.02 | 1.52 | 1.61 | 1.39 | 0.08 | -0.01 | -0.12 | 1.492 | 0.504 | 48.01 | 7.7 |
| 9.5 | 2.02 | 1.97 | 2.07 | 0.08 | -0.04 | 0.10 | 1.23 | 1.41 | 1.45 | 0.00 | -0.01 | -0.15 | 1.494 | 0.457 | 44.02 | 7.1 |
| 9.6 | 2.20 | 2.14 | 2.10 | 0.05 | -0.04 | 0.11 | 1.33 | 1.43 | 1.43 | 0.11 | -0.09 | -0.06 | 1.534 | 0.455 | 44.28 | 7.4 |
| 9.7 | 2.19 | 2.21 | 2.21 | 0.06 | 0.00 | 0.05 | 1.34 | 1.39 | 1.27 | 0.10 | -0.06 | -0.01 | 1.546 | 0.431 | 42.38 | 7.3 |
| 9.8 | 2.40 | 2.32 | 2.43 | 0.03 | 0.00 | 0.07 | 1.19 | 1.18 | 1.15 | 0.07 | -0.03 | -0.01 | 1.587 | 0.370 | 36.73 | 7.1 |
| 9.9 | 2.55 | 2.61 | 2.52 | -0.06 | -0.01 | 0.03 | 1.25 | 1.28 | 1.22 | 0.12 | -0.03 | 0.07 | 1.645 | 0.380 | 38.11 | 7.9 |
| 10.0 | 2.76 | 2.69 | 2.76 | -0.04 | 0.00 | -0.04 | 1.29 | 1.25 | 1.14 | 0.02 | -0.01 | -0.07 | 1.693 | 0.362 | 36.70 | 8.3 |
| 10.1 | 2.80 | 2.90 | 3.02 | -0.03 | 0.01 | 0.06 | 1.26 | 1.19 | 1.30 | 0.03 | -0.03 | -0.02 | 1.743 | 0.359 | 36.77 | 8.9 |
| 10.2 | 2.95 | 3.02 | 3.08 | 0.01 | 0.00 | 0.05 | 1.40 | 1.44 | 1.41 | 0.07 | -0.01 | 0.00 | 1.782 | 0.397 | 41.04 | 9.7 |
| 10.3 | 3.08 | 3.11 | 3.18 | -0.13 | -0.05 | -0.04 | 1.47 | 1.62 | 1.64 | 0.00 | -0.01 | 0.03 | 1.819 | 0.433 | 45.24 | 10.6 |
| 10.4 | 3.22 | 3.20 | 3.12 | 0.02 | -0.02 | -0.02 | 1.51 | 1.61 | 1.68 | -0.01 | 0.02 | -0.01 | 1.835 | 0.436 | 45.96 | 10.8 |
| 10.5 | 3.29 | 3.20 | 3.23 | -0.04 | 0.02 | -0.08 | 1.77 | 1.82 | 1.74 | -0.06 | -0.07 | 0.08 | 1.861 | 0.476 | 50.68 | 11.5 |
| 10.6 | 3.44 | 3.45 | 3.38 | -0.01 | 0.04 | -0.10 | 1.95 | 1.91 | 2.01 | 0.00 | 0.06 | -0.10 | 1.919 | 0.510 | 54.79 | 12.6 |
| 10.7 | 3.27 | 3.32 | 3.28 | -0.01 | -0.05 | -0.09 | 2.03 | 2.08 | 2.10 | -0.01 | -0.01 | -0.03 | 1.895 | 0.546 | 59.25 | 12.7 |
| 10.8 | 3.30 | 3.39 | 3.38 | 0.02 | -0.04 | -0.04 | 2.07 | 2.29 | 2.18 | 0.03 | -0.02 | -0.05 | 1.918 | 0.568 | 62.18 | 13.2 |
| 10.9 | 3.63 | 3.44 | 3.44 | 0.01 | -0.09 | -0.01 | 2.27 | 2.39 | 2.46 | 0.08 | -0.04 | -0.09 | 1.967 | 0.603 | 66.66 | 14.2 |
| 11.0 | 3.52 | 3.37 | 3.25 | 0.00 | -0.04 | -0.02 | 2.66 | 2.57 | 2.55 | -0.02 | -0.10 | -0.03 | 1.955 | 0.663 | 73.96 | 14.7 |
| 11.1 | 3.38 | 3.29 | 3.30 | -0.01 | 0.11 | 0.01 | 2.68 | 2.65 | 2.47 | 0.06 | -0.03 | -0.04 | 1.943 | 0.670 | 75.38 | 14.7 |
| 11.2 | 3.23 | 3.27 | 3.31 | -0.02 | -0.04 | -0.03 | 2.75 | 2.74 | 2.71 | 0.03 | 0.15 | -0.01 | 1.940 | 0.704 | 79.90 | 15.1 |
| 11.3 | 3.24 | 3.12 | 3.24 | -0.01 | -0.14 | 0.03 | 2.87 | 2.79 | 2.82 | -0.04 | 0.00 | -0.02 | 1.933 | 0.731 | 83.74 | 15.4 |
| 11.4 | 3.13 | 3.16 | 3.25 | 0.02 | -0.08 | -0.06 | 2.96 | 2.88 | 2.69 | -0.02 | -0.16 | 0.00 | 1.930 | 0.737 | 85.11 | 15.4 |
| 11.5 | 3.03 | 3.13 | 3.32 | 0.10 | 0.03 | -0.05 | 2.91 | 2.89 | 3.01 | 0.04 | -0.20 | -0.07 | 1.933 | 0.760 | 88.54 | 15.8 |
| 11.6 | 3.25 | 3.08 | 3.12 | -0.01 | 0.14 | 0.00 | 3.02 | 3.09 | 3.16 | 0.12 | -0.11 | -0.04 | 1.944 | 0.794 | 93.35 | 16.4 |
| 11.7 | 3.12 | 2.99 | 3.14 | -0.12 | 0.13 | 0.02 | 3.19 | 3.07 | 3.17 | 0.00 | 0.04 | 0.03 | 1.935 | 0.812 | 96.30 | 16.5 |
| 11.8 | 2.92 | 2.98 | 2.91 | -0.08 | 0.05 | -0.03 | 3.31 | 2.99 | 3.23 | 0.02 | 0.05 | 0.00 | 1.905 | 0.833 | 99.66 | 16.6 |
| 11.9 | 2.98 | 3.16 | 2.93 | -0.11 | 0.07 | -0.04 | 3.40 | 3.16 | 3.26 | -0.13 | 0.00 | 0.03 | 1.934 | 0.847 | 102.13 | 17.0 |
| 12.0 | 2.66 | 2.95 | 3.02 | 0.03 | 0.05 | -0.09 | 3.50 | 3.53 | 3.42 | -0.08 | 0.00 | -0.04 | 1.923 | 0.906 | 110.24 | 17.9 |
| 12.1 | 2.65 | 2.96 | 2.89 | 0.07 | 0.04 | 0.04 | 3.42 | 3.51 | 3.57 | 0.01 | 0.02 | -0.09 | 1.915 | 0.913 | 112.01 | 17.9 |
| 12.2 | 2.71 | 2.85 | 2.80 | -0.14 | 0.04 | -0.01 | 3.53 | 3.64 | 3.75 | -0.01 | 0.09 | 0.04 | 1.920 | 0.948 | 117.23 | 18.5 |
| 12.3 | 2.61 | 2.80 | 2.65 | 0.01 | 0.02 | -0.05 | 3.80 | 3.84 | 3.84 | -0.17 | 0.05 | 0.00 | 1.919 | 0.997 | 124.27 | 19.3 |
| 12.4 | 2.51 | 2.49 | 2.47 | 0.09 | 0.03 | -0.08 | 3.92 | 4.03 | 4.00 | -0.09 | 0.09 | 0.01 | 1.896 | 1.050 | 132.02 | 20.1 |
| 12.5 | 2.33 | 2.31 | 2.24 | 0.04 | -0.07 | -0.11 | 3.81 | 3.96 | 3.90 | 0.08 | 0.16 | -0.08 | 1.845 | 1.054 | 133.56 | 19.8 |
| 12.6 | 2.37 | 2.21 | 2.25 | 0.01 | -0.03 | -0.06 | 3.90 | 3.90 | 3.86 | -0.03 | -0.01 | -0.06 | 1.842 | 1.056 | 134.80 | 19.8 |
| 13.0 | 1.73 | 1.90 | 1.78 | -0.08 | 0.03 | 0.03 | 4.34 | 4.26 | 4.09 | 0.07 | -0.13 | -0.25 | 1.789 | 1.182 | 155.73 | 22.0 |
| 13.5 | 0.81 | 1.15 | 1.38 | 0.07 | -0.02 | 0.26 | 4.11 | 4.12 | 3.97 | -0.15 | 0.00 | -0.05 | 1.632 | 1.246 | 170.46 | 23.1 |
| 14.0 | 0.42 | 0.53 | 0.72 | 0.06 | -0.06 | 0.11 | 3.66 | 3.93 | 3.94 | 0.07 | 0.01 | 0.17 | 1.491 | 1.289 | 182.89 | 24.2 |
| 14.5 | 0.27 | 0.23 | 0.21 | 0.03 | -0.01 | -0.07 | 3.61 | 3.69 | 3.79 | 0.18 | -0.03 | 0.06 | 1.403 | 1.317 | 193.56 | 25.3 |
| 15.0 | -0.19 | -0.01 | -0.22 | -0.01 | -0.03 | -0.03 | 3.31 | 3.42 | 3.51 | 0.08 | -0.16 | -0.01 | 1.280 | 1.334 | 202.75 | 26.6 |
| 15.5 | -0.45 | -0.56 | -0.44 | 0.01 | 0.07 | 0.01 | 3.15 | 3.17 | 3.15 | -0.04 | 0.03 | 0.02 | 1.165 | 1.356 | 213.07 | 28.6 |
| 16.0 | -0.70 | -0.81 | -0.83 | -0.02 | 0.01 | -0.06 | 2.69 | 2.79 | 2.85 | -0.19 | 0.08 | -0.01 | 1.026 | 1.354 | 219.51 | 30.9 |
| 16.5 | -1.02 | -1.02 | -0.95 | 0.04 | -0.10 | -0.10 | 2.35 | 2.30 | 2.34 | 0.00 | 0.00 | -0.01 | 0.877 | 1.329 | 222.26 | 33.7 |
| 17.0 | -0.98 | -0.95 | -0.94 | 0.10 | -0.02 | -0.05 | 1.81 | 1.85 | 1.90 | 0.00 | -0.03 | 0.05 | 0.752 | 1.233 | 212.51 | 34.5 |
| 17.5 | -0.88 | -0.85 | -0.84 | 0.01 | -0.05 | -0.04 | 1.63 | 1.56 | 1.57 | 0.05 | -0.03 | 0.01 | 0.688 | 1.154 | 204.77 | 34.2 |
| 18.0 | -0.72 | -0.70 | -0.71 | 0.01 | -0.02 | -0.04 | 1.27 | 1.32 | 1.30 | 0.08 | -0.04 | 0.02 | 0.621 | 1.046 | 190.84 | 33.3 |
| 18.5 | -0.61 | -0.60 | -0.62 | -0.02 | -0.02 | -0.07 | 1.12 | 1.20 | 1.14 | 0.05 | -0.01 | 0.00 | 0.589 | 0.978 | 183.47 | 32.3 |
| 19.0 | -0.49 | -0.49 | -0.52 | 0.00 | 0.00 | -0.08 | 0.92 | 0.99 | 1.00 | 0.02 | -0.01 | -0.01 | 0.544 | 0.893 | 171.99 | 31.6 |
| 19.5 | -0.33 | -0.35 | -0.38 | 0.01 | -0.01 | -0.06 | 0.89 | 0.96 | 0.97 | 0.05 | -0.02 | -0.03 | 0.570 | 0.825 | 163.00 | 27.6 |
| 20.0 | -0.28 | -0.31 | -0.33 | 0.03 | 0.00 | -0.06 | 0.90 | 0.91 | 0.92 | 0.03 | 0.00 | -0.06 | 0.572 | 0.796 | 161.43 | 26.5 |
| 20.5 | -0.30 | -0.30 | -0.31 | -0.02 | -0.01 | -0.02 | 0.80 | 0.84 | 0.81 | 0.04 | -0.01 | -0.08 | 0.531 | 0.767 | 159.35 | 27.7 |
| 21.0 | -0.21 | -0.29 | -0.26 | -0.02 | 0.03 | 0.00 | 0.68 | 0.75 | 0.71 | 0.01 | -0.03 | -0.07 | 0.503 | 0.711 | 151.33 | 27.3 |
| 21.5 | -0.15 | -0.21 | -0.22 | 0.01 | 0.00 | 0.02 | 0.61 | 0.65 | 0.62 | 0.01 | -0.01 | -0.04 | 0.482 | 0.650 | 141.71 | 26.4 |
| 22.0 | -0.12 | -0.16 | -0.15 | -0.02 | -0.01 | 0.02 | 0.55 | 0.53 | 0.54 | 0.03 | 0.00 | 0.00 | 0.457 | 0.594 | 132.36 | 26.1 |
| 22.5 | -0.06 | -0.12 | -0.10 | 0.00 | 0.00 | 0.01 | 0.49 | 0.49 | 0.49 | 0.02 | -0.02 | 0.00 | 0.450 | 0.544 | 124.15 | 25.0 |
| 23.0 | -0.01 | -0.07 | -0.07 | -0.02 | 0.01 | 0.00 | 0.43 | 0.44 | 0.44 | 0.03 | -0.02 | -0.01 | 0.441 | 0.496 | 115.56 | 24.0 |
| 23.5 | 0.00 | -0.02 | -0.02 | -0.02 | 0.01 | 0.01 | 0.40 | 0.39 | 0.40 | 0.01 | -0.02 | -0.01 | 0.440 | 0.451 | 107.30 | 22.7 |
| 24.0 | 0.06 | 0.04 | 0.03 | -0.02 | 0.01 | 0.00 | 0.36 | 0.34 | 0.34 | 0.01 | 0.00 | -0.01 | 0.445 | 0.392 | 95.46 | 20.6 |
| 24.5 | 0.10 | 0.09 | 0.09 | -0.01 | 0.01 | 0.01 | 0.30 | 0.30 | 0.31 | 0.01 | -0.01 | 0.00 | 0.453 | 0.333 | 82.73 | 18.5 |
| 25.0 | 0.14 | 0.13 | 0.14 | -0.02 | 0.01 | 0.01 | 0.31 | 0.30 | 0.29 | 0.01 | 0.01 | -0.01 | 0.483 | 0.311 | 78.86 | 15.9 |

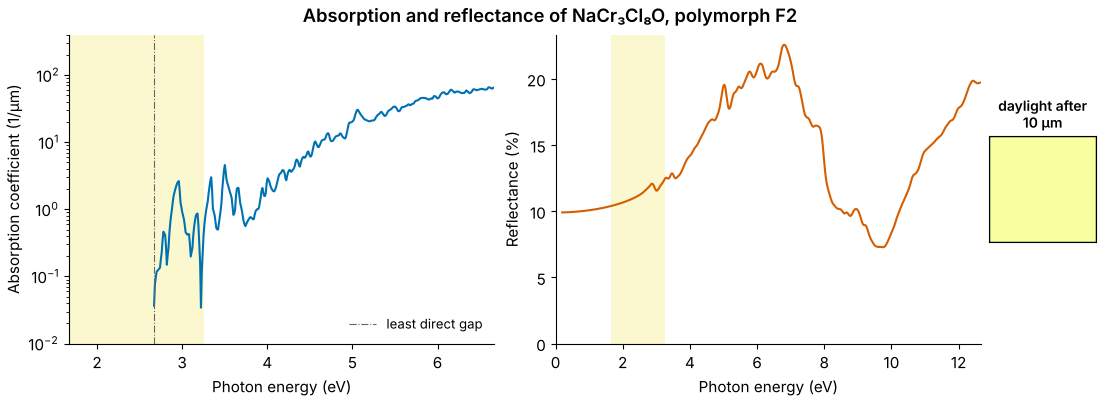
The absorption coefficient of the mean permittivity (left), and the reflectance face on as a mean over polarisations, smoothed by 0.05 eV (middle), moved up by 0.99 eV to HSE06's gap. Yellow marks the visible range. The square is the colour of daylight after 10 µm of the crystal, with no loss to reflection.

Daylight that has passed 10 µm of the crystal has the CIELAB coordinates L* 100, a* -20, b* 48, which is yellow-green. With no shift it has L* 35, a* -11, b* 54, which is dark yellow. Daylight and the eye are the CIE's standards, D65 and the observer of 1931.

These are the most prominent peaks of the mean ε₂ between bands below 13 eV, after smoothing by 0.1 eV. The shares are those of the transitions within 0.25 eV of each, by the shells on which they start and end.

| Energy (eV) | ε₂ | Largest shares |
| --- | --- | --- |
| 6.80 | 4.50 | Cl p → Cr d 60%, Cr d → Cr d 14% and O p → Cr d 13% |

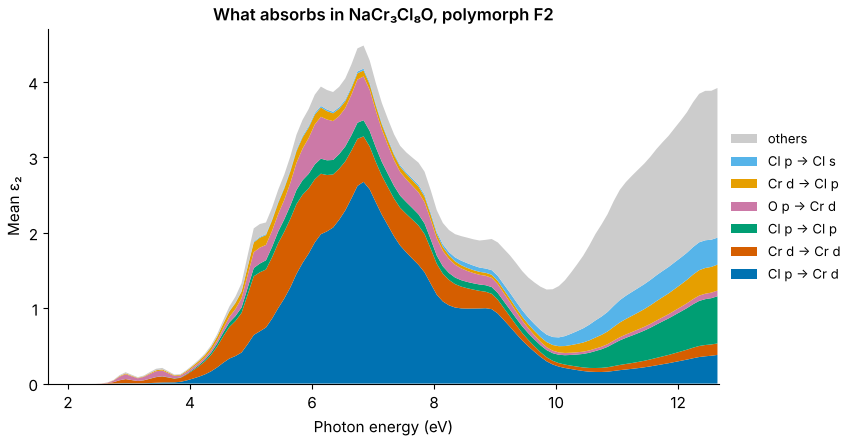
The mean ε₂, moved up by 0.99 eV to HSE06's gap, smoothed by 0.1 eV and split by the shells on which its transitions start and end. The shares are those at the coarser mesh's points, by the states' weights in the atoms' spheres.

#### Energy loss and films

A fast electron loses energy in proportion to −Im(1/ε), which peaks at a plasmon, where ε₁ passes through zero. A peak at which ε₁ stays far from zero comes from transitions between bands, and the main plasmon can lie above the range shown. Local fields, which are left out, move such peaks, and transitions above 30 eV count here only by their static part. The curve is highest near the end of its range, and isn't reliable there, since local fields can damp such a rise strongly and the calculated bands are running out.

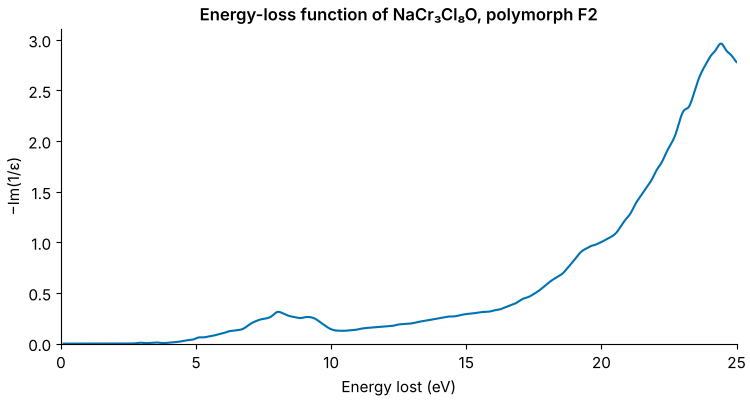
The loss function of the mean permittivity, as fast electrons would see it at small angles, moved up by 0.99 eV to HSE06's gap, smoothed by 0.1 eV.

A free-standing film of thickness d passes the share |(1 − r²) e^(iδ) / (1 − r² e^(2iδ))|² of the light, with r = (√ε − 1)/(√ε + 1) and δ = 2π √ε d/λ. The table gives it in %, for the mean permittivity.

| Wavelength (nm) | 50 nm | 200 nm | 1000 nm |
| --- | --- | --- | --- |
| 193 | 3.4 | 0.0 | 0.0 |
| 248 | 27.8 | 1.2 | 0.0 |
| 355 | 53.1 | 31.0 | 1.5 |
| 405 | 61.5 | 89.9 | 59.1 |
| 486 | 65.1 | 69.2 | 73.7 |
| 589 | 71.0 | 70.5 | 74.8 |
| 656 | 74.3 | 84.9 | 99.9 |
| 1064 | 87.2 | 77.7 | 70.6 |
| 1550 | 93.3 | 66.9 | 66.9 |
| 2500 | 97.3 | 75.1 | 67.4 |

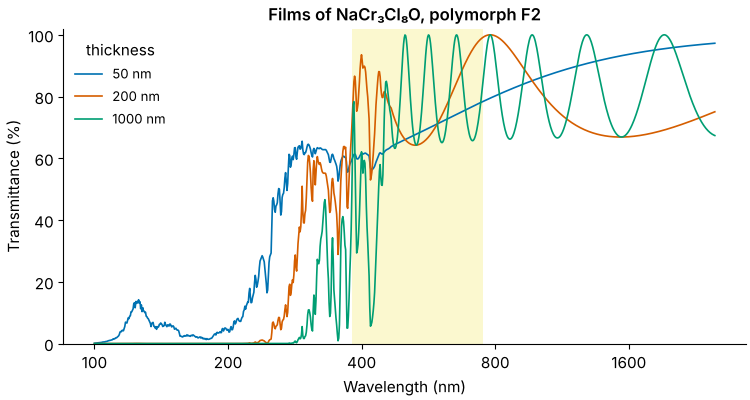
The transmittance of free-standing films of fine grains, with their interference fringes, moved up by 0.99 eV to HSE06's gap. Yellow marks the visible range.

#### Refractive index

Under the gap the principal indices are the roots of the tensor's eigenvalues, and the birefringence is the greatest less the least. The lattice's part, which lowers the index in the infrared, is left out.

| Wavelength (nm) | Least | Middle | Greatest | Mean | Birefringence |
| --- | --- | --- | --- | --- | --- |
| 486 | 1.944 | 2.035 | 2.061 | 2.013 | 0.117 |
| 589 | 1.916 | 1.992 | 2.019 | 1.976 | 0.103 |
| 656 | 1.906 | 1.978 | 2.005 | 1.963 | 0.099 |
| 1064 | 1.883 | 1.947 | 1.973 | 1.934 | 0.090 |
| 1550 | 1.876 | 1.938 | 1.963 | 1.926 | 0.088 |
| 2500 | 1.872 | 1.933 | 1.958 | 1.921 | 0.086 |
| 5000 | 1.870 | 1.931 | 1.956 | 1.919 | 0.086 |

The Abbe number is (n₅₈₉ − 1)/(n₄₈₆ − n₆₅₆) = 0.9758/0.05029 = 19. Infrared phonons and excitons, which are missing, would both lower it.

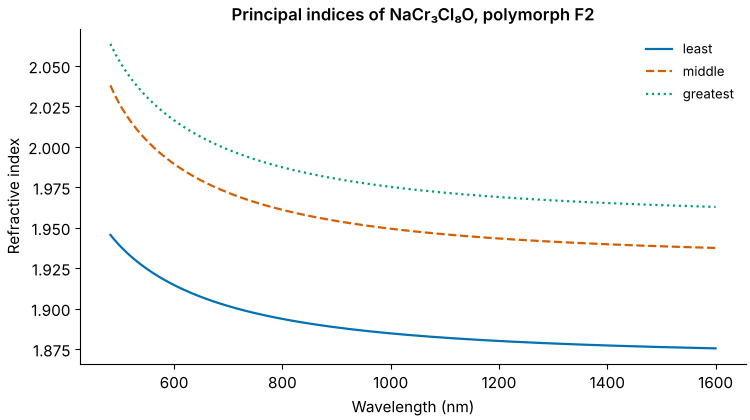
The three principal refractive indices where the crystal doesn't absorb by direct transitions, moved up by 0.99 eV to HSE06's gap. The lattice's part is left out.

Up to 2.00 eV the mean permittivity fits Sellmeier's form n² = 2.4259 + 1.2555 λ²/(λ² − 0.05246), with λ in µm, and misses by 7.2e-05 as a root mean square. From it come the group index, n − λ dn/dλ, and the dispersion of the group velocity, λ³/(2πc²) d²n/dλ². The lattice's part, which turns the dispersion negative in the infrared, is left out.

| Wavelength (nm) | Index | Group index | Dispersion (fs²/mm) |
| --- | --- | --- | --- |
| 656 | 1.964 | 2.065 | 412 |
| 1064 | 1.935 | 1.968 | 198 |
| 1550 | 1.926 | 1.941 | 126 |
| 2500 | 1.921 | 1.927 | 75 |

#### As a solar absorber

A film of thickness d with a mirror behind it absorbs the share 1 − exp(−2αd) of each energy in the standard spectrum AM1.5G (ASTM G173, 1000 W/m²), which gives its short-circuit current J. Its dark current is taken as the emission of a perfect absorber with its gap of 2.6259 eV, without spin–orbit coupling, at 300 K: J₀ = 2πq (kT)³ (x² + 2x + 2) exp(−x)/(h³c²) = 2.22e-38 mA/cm², with q the electron's charge and x the gap over kT. So a weak edge lowers the current, and isn't allowed to raise the open-circuit voltage, V = kT ln(J/J₀ + 1)/q. The efficiency is the greatest power on the diode's curve, J × V × the fill factor, over the sunlight's. All the sunlight above the gap would give 4.8 mA/cm² and 10.2%, which is Shockley and Queisser's limit. Defects, reflection and transport are left out.

| Thickness (nm) | J (mA/cm²) | Share of the light above the gap (%) | V (V) | Fill factor | Efficiency (%) |
| --- | --- | --- | --- | --- | --- |
| 50 | 0.33 | 7 | 2.213 | 0.937 | 0.7 |
| 100 | 0.61 | 13 | 2.229 | 0.937 | 1.3 |
| 200 | 1.06 | 22 | 2.243 | 0.938 | 2.2 |
| 500 | 1.93 | 41 | 2.258 | 0.938 | 4.1 |
| 1000 | 2.66 | 56 | 2.267 | 0.938 | 5.7 |
| 2000 | 3.32 | 70 | 2.272 | 0.938 | 7.1 |
| 5000 | 3.94 | 83 | 2.277 | 0.938 | 8.4 |

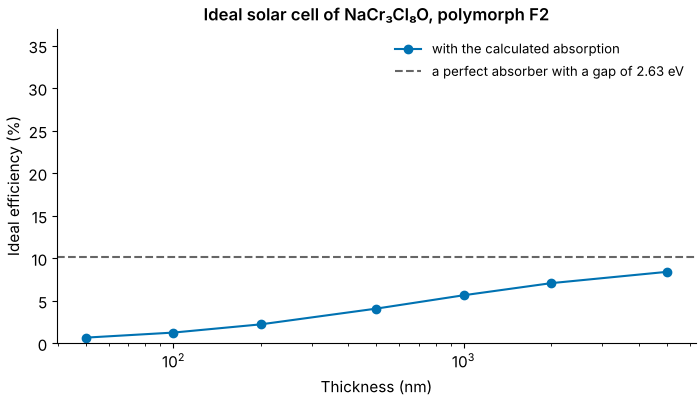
An ideal solar cell's efficiency against the film's thickness, with two passes of the light and a perfect absorber's dark current.

#### Error bars

Each value was found again from the coarser mesh's spectrum, and with the gap raised by its own error bar. Its error bar is the root of the sum of the two changes' squares. That covers the sampling of the Brillouin zone alone, and not along a₃, where both meshes have the same count. The last column has each value with r²SCAN+rVV10+U's own gap, and so shows how much it hangs on the functional. Neither covers excitons, local fields or the lattice's motion.

|  | Finer mesh | Coarser mesh | Gap raised by its error bar | ± | With no shift |
| --- | --- | --- | --- | --- | --- |
| Mean electronic permittivity after the shift | 3.681 | 3.686 | 3.681 | 0.004 | 4.041 |
| Least principal permittivity | 3.496 | 3.503 | 3.495 | 0.007 | 3.806 |
| Greatest principal permittivity | 3.823 | 3.828 | 3.823 | 0.005 | 4.216 |
| Mean index at 589 nm | 1.9758 | 1.9772 | 1.9758 | 0.0014 | – |
| Birefringence at 589 nm without local fields | 0.1026 | 0.1019 | 0.1026 | 0.0007 | – |
| Abbe number | 19.4 | 19.3 | 19.4 | 0.1 | – |
| Energy at which absorption first reaches 1 per µm (eV) | 2.880 | 2.863 | 2.880 | 0.016 | 1.903 |
| Absorption 0.5 eV above the least direct gap (1/µm) | 0.84 | 0.74 | 0.85 | 0.10 | 0.64 |
| Absorption 1 eV above the least direct gap (1/µm) | 1.74 | 1.85 | 1.73 | 0.11 | 1.17 |
| Ideal solar efficiency of a 500 nm film (%) | 4.09 | 4.25 | 4.08 | 0.16 | 12.30 |
| Ideal solar efficiency of a 2 µm film (%) | 7.08 | 7.15 | 7.07 | 0.07 | 21.43 |
| Solar limit of a perfect absorber with the same gap (%) | 10.18 | 10.18 | 10.17 | 0.01 | 30.17 |
| Reflectance at 589 nm (%) | 10.75 | 10.77 | 10.75 | 0.02 | 12.52 |

The error bar of HSE06's gaps is the 0.0006 eV between its two meshes, and covers the mesh alone.

#### Limits

The shift rests on HSE06. Another hybrid can give another gap, which the error bars don't cover.

Local fields differ between the axes, so they can change the birefringence by far more than its error bar here. A self-consistent response to a field includes them, and this spectrum doesn't.

Transitions within an open shell (d–d or f–f), which are weak but can set a crystal's colour, aren't described by independent electrons. Nor are the multiplets and the pull of a hole left in such a shell, so an edge that starts on one is rough.



Further known sources of error: the limited number of empty bands.

## Carrier masses of NaCr3Cl8O (F2)

The bands are VASP's, in r²SCAN, with a Hubbard U where the polymorph has one.

The values are those of one ordering, F2-1, which stands for 85% of the polymorph at 300 K. The other orderings are left out, and so is the scattering by disorder.

### The bands

The cell, in Å, is the one relaxed in r²SCAN+rVV10, with 26 atoms. Tensors below are in its Cartesian frame, directions in square brackets are the nearest short multiples of its vectors, within 8°, and k-points are fractions of its reciprocal vectors.

```
    6.0161     0.0255    -0.0185
    2.7859     7.7803     0.0024
    0.2426     2.0046    11.4946
```

The density was found in r²SCAN+U without spin–orbit coupling, in VASP, with plane waves to 500 eV on a 5×4×3 mesh. rVV10, which serves the forces, is left out. U − J is 2.2 eV on Cr d, as fixed by matching HSE06's moment in this compound. The moments were started parallel, which needn't be the lowest order, and the cell ended with 18.0 μB. That state is kept at every temperature. That parts the two spins' edges by 1184 meV for holes and 1114 meV for electrons. Once heat disorders the moments both spins would count alike, which can double a band's effective density of states and add up to (k/e) ln 2 to the size of its Seebeck coefficient.

VASP printed these iterations, with the energy, its change and the residuals:

```
       N       E                     dE             d eps       ncg     rms          rms(c)
DAV:   1     0.394806449114E+04    0.39481E+04   -0.94599E+04 21585   0.155E+03
DAV:   2     0.478609846035E+03   -0.34695E+04   -0.32951E+04 27990   0.861E+02
DAV:   3    -0.238217815690E+03   -0.71683E+03   -0.67799E+03 33105   0.420E+02
DAV:   4    -0.332815221737E+03   -0.94597E+02   -0.90755E+02 34830   0.185E+02
DAV:   5    -0.342022327036E+03   -0.92071E+01   -0.87112E+01 35550   0.650E+01
DAV:   6    -0.343245574528E+03   -0.12232E+01   -0.11755E+01 35625   0.207E+01    0.440E+01
DAV:   7    -0.251105080407E+03    0.92140E+02   -0.89344E+01 31350   0.917E+01    0.231E+01
DAV:   8    -0.250956861629E+03    0.14822E+00   -0.35585E+01 35355   0.500E+01    0.188E+01
DAV:   9    -0.251974315024E+03   -0.10175E+01   -0.30730E+00 33585   0.162E+01    0.146E+01
DAV:  10    -0.252255840517E+03   -0.28153E+00   -0.33782E+00 34725   0.192E+01    0.413E+00
DAV:  11    -0.252632643837E+03   -0.37680E+00   -0.59408E-01 34395   0.697E+00    0.267E+00
DAV:  12    -0.252661101210E+03   -0.28457E-01   -0.13160E-01 35115   0.640E+00    0.114E+00
DAV:  13    -0.252664437626E+03   -0.33364E-02   -0.29067E-02 35430   0.113E+00    0.629E-01
DAV:  14    -0.252661974738E+03    0.24629E-02   -0.12514E-02 33990   0.614E-01    0.299E-01
DAV:  15    -0.252662073973E+03   -0.99235E-04   -0.27336E-03 32205   0.388E-01    0.167E-01
DAV:  16    -0.252661991816E+03    0.82157E-04   -0.47255E-04 21195   0.192E-01    0.102E-01
DAV:  17    -0.252662043888E+03   -0.52072E-04   -0.71968E-04 25710   0.215E-01    0.523E-02
DAV:  18    -0.252662076637E+03   -0.32749E-04   -0.14337E-04 17055   0.114E-01    0.359E-02
DAV:  19    -0.252662082966E+03   -0.63287E-05   -0.35814E-05 14880   0.935E-02    0.225E-02
DAV:  20    -0.252662092784E+03   -0.98186E-05   -0.34913E-05 14790   0.784E-02    0.102E-02
DAV:  21    -0.252662094890E+03   -0.21060E-05   -0.30482E-05 14250   0.803E-02
   1 F= -.25266209E+03 E0= -.25266209E+03  d E =-.343263E-16  mag=    18.0000
```

Transport needs the bands' slopes within a few kT of each edge, which a uniform mesh smooths over where a valley is narrow. So the levels were found on an 8×6×4 mesh. No band bends sharply enough near an edge to need a finer spacing there. The mesh has 100 distinct k-points. 6 valence and 10 conduction levels come within 1.2 eV of the edges, and BoltzTraP2 fitted each by a Fourier series that reaches 85 Å in real space. The density, the levels and the fit took 3249 s on 60 CPUs (Intel Xeon).

These are the levels in eV that VASP returned at those k-points, beginning with the nearest to either edge. V1 is the highest valence level and C1 the lowest conduction level.

| k | V3 | V2 | V1 | C1 | C2 | C3 |
| --- | --- | --- | --- | --- | --- | --- |
| (0, 0.5, 0) | 1.8769 | 2.5381 | 2.7182 | 4.4827 | 4.5223 | 4.6413 |
| (0.5, 0, 0.5) | 1.9215 | 2.5068 | 2.6604 | 4.3468 | 4.4680 | 4.5559 |
| (0.5, 0, 0.25) | 1.9128 | 2.5056 | 2.6603 | 4.3471 | 4.4690 | 4.5532 |
| (0.5, 0, 0) | 1.8989 | 2.5043 | 2.6600 | 4.3478 | 4.4700 | 4.5520 |
| (0, 0.5, 0.25) | 1.8821 | 2.5389 | 2.7160 | 4.4835 | 4.5204 | 4.6233 |
| (0.375, 0, 0.5) | 1.9112 | 2.5096 | 2.6694 | 4.3503 | 4.4640 | 4.5571 |
| (0.375, 0, −0.25) | 1.8970 | 2.5083 | 2.6690 | 4.3508 | 4.4644 | 4.5506 |
| (0.375, 0, 0.25) | 1.9141 | 2.5078 | 2.6700 | 4.3512 | 4.4685 | 4.5596 |
| (0, 0.5, 0.5) | 1.8784 | 2.5398 | 2.7136 | 4.4852 | 4.5190 | 4.6109 |
| (0, 0.333, 0) | 1.8916 | 2.5363 | 2.7134 | 4.4776 | 4.4880 | 4.6331 |
| (0.375, 0, 0) | 1.9008 | 2.5065 | 2.6695 | 4.3520 | 4.4694 | 4.5532 |
| (0, 0.333, 0.25) | 1.8739 | 2.5376 | 2.7113 | 4.4754 | 4.4895 | 4.6188 |
| (0, 0.333, −0.25) | 1.8913 | 2.5367 | 2.7112 | 4.4798 | 4.4864 | 4.6173 |
| (0.125, −0.333, 0) | 1.8866 | 2.5331 | 2.7104 | 4.4752 | 4.4865 | 4.6242 |
| (0, 0.333, 0.5) | 1.8767 | 2.5381 | 2.7090 | 4.4782 | 4.4883 | 4.6063 |
| (0.125, 0.5, 0) | 1.8845 | 2.5362 | 2.7090 | 4.4769 | 4.5237 | 4.6362 |
| (0.125, −0.333, −0.25) | 1.8770 | 2.5336 | 2.7088 | 4.4757 | 4.4875 | 4.6056 |
| (0.125, −0.333, 0.25) | 1.8963 | 2.5345 | 2.7086 | 4.4711 | 4.4842 | 4.6251 |
| (0.125, 0.5, 0.25) | 1.8872 | 2.5376 | 2.7075 | 4.4696 | 4.5229 | 4.6368 |
| (0.125, 0.5, −0.25) | 1.8885 | 2.5357 | 2.7075 | 4.4782 | 4.5238 | 4.6208 |
| (0.25, 0, 0.5) | 1.8927 | 2.5183 | 2.6842 | 4.3577 | 4.4640 | 4.5679 |
| (0.125, −0.333, 0.5) | 1.8855 | 2.5349 | 2.7069 | 4.4718 | 4.4845 | 4.6076 |
| (0.25, 0, 0.25) | 1.9069 | 2.5161 | 2.6856 | 4.3580 | 4.4681 | 4.5721 |
| (0.25, 0, −0.25) | 1.8899 | 2.5162 | 2.6850 | 4.3585 | 4.4653 | 4.5590 |
| (0.125, 0.5, 0.5) | 1.8868 | 2.5372 | 2.7060 | 4.4712 | 4.5232 | 4.6246 |
| (0.25, 0, 0) | 1.9043 | 2.5141 | 2.6864 | 4.3589 | 4.4698 | 4.5629 |
| (0.125, −0.167, 0) | 1.8995 | 2.5275 | 2.7040 | 4.4023 | 4.4785 | 4.5958 |
| (0, 0.167, 0) | 1.9028 | 2.5325 | 2.7033 | 4.4077 | 4.4756 | 4.5974 |
| (0.125, −0.167, 0.25) | 1.8987 | 2.5290 | 2.7022 | 4.4001 | 4.4763 | 4.5996 |
| (0.125, −0.167, −0.25) | 1.8819 | 2.5290 | 2.7020 | 4.4029 | 4.4803 | 4.5819 |
| (0.125, 0, 0.5) | 1.8831 | 2.5283 | 2.6921 | 4.3633 | 4.4721 | 4.5696 |
| (0.125, 0.333, 0) | 1.8991 | 2.5341 | 2.7014 | 4.4653 | 4.4959 | 4.6275 |
| (0, 0.167, 0.25) | 1.8889 | 2.5340 | 2.7013 | 4.4073 | 4.4766 | 4.5927 |
| (0, 0.167, −0.25) | 1.8943 | 2.5330 | 2.7012 | 4.4058 | 4.4796 | 4.5894 |
| (0.125, 0, 0.25) | 1.8996 | 2.5267 | 2.6943 | 4.3640 | 4.4713 | 4.5754 |
| (0.125, −0.167, 0.5) | 1.8820 | 2.5305 | 2.7002 | 4.4006 | 4.4771 | 4.5855 |
| (0.125, 0.333, 0.25) | 1.8843 | 2.5357 | 2.7001 | 4.4600 | 4.4958 | 4.6348 |
| (0.125, 0, −0.25) | 1.8928 | 2.5265 | 2.6937 | 4.3649 | 4.4737 | 4.5645 |
| (0.125, 0.333, −0.25) | 1.8948 | 2.5336 | 2.6997 | 4.4673 | 4.4964 | 4.6157 |
| (0.125, 0, 0) | 1.9056 | 2.5248 | 2.6958 | 4.3655 | 4.4723 | 4.5705 |
| (0, 0.167, 0.5) | 1.8777 | 2.5345 | 2.6992 | 4.4055 | 4.4807 | 4.5844 |
| (0, 0, 0.5) | 1.8806 | 2.5327 | 2.6940 | 4.3662 | 4.4788 | 4.5609 |
| (0.125, 0.333, 0.5) | 1.8831 | 2.5354 | 2.6985 | 4.4630 | 4.4959 | 4.6256 |
| (0, 0, 0) | 1.9055 | 2.5305 | 2.6980 | 4.3687 | 4.4722 | 4.5685 |
| (0, 0, 0.25) | 1.8951 | 2.5316 | 2.6960 | 4.3675 | 4.4757 | 4.5649 |
| (0.125, 0.167, 0) | 1.9063 | 2.5284 | 2.6946 | 4.4059 | 4.4740 | 4.5933 |
| (0.125, 0.167, 0.25) | 1.8964 | 2.5303 | 2.6933 | 4.4053 | 4.4726 | 4.6021 |
| (0.125, 0.167, −0.25) | 1.8957 | 2.5291 | 2.6927 | 4.4049 | 4.4760 | 4.5861 |
| (0.125, 0.167, 0.5) | 1.8825 | 2.5309 | 2.6914 | 4.4044 | 4.4745 | 4.5956 |
| (0.25, −0.333, 0) | 1.8902 | 2.5263 | 2.6914 | 4.4733 | 4.4808 | 4.6116 |
| (0.25, −0.333, 0.25) | 1.9065 | 2.5274 | 2.6912 | 4.4690 | 4.4763 | 4.6175 |
| (0.25, −0.333, −0.25) | 1.8931 | 2.5262 | 2.6908 | 4.4725 | 4.4789 | 4.6110 |
| (0.25, −0.167, 0) | 1.8970 | 2.5196 | 2.6908 | 4.3958 | 4.4766 | 4.5869 |
| (0.25, −0.333, 0.5) | 1.9046 | 2.5273 | 2.6905 | 4.4665 | 4.4757 | 4.6149 |
| (0.25, −0.167, 0.25) | 1.9081 | 2.5211 | 2.6903 | 4.3942 | 4.4712 | 4.5961 |
| (0.25, −0.167, −0.25) | 1.8852 | 2.5208 | 2.6898 | 4.3958 | 4.4722 | 4.5795 |
| (0.25, −0.167, 0.5) | 1.8986 | 2.5222 | 2.6893 | 4.3941 | 4.4664 | 4.5866 |
| (0.25, 0.5, 0) | 1.8953 | 2.5280 | 2.6876 | 4.4746 | 4.5220 | 4.6094 |
| (0.25, 0.5, 0.25) | 1.8979 | 2.5292 | 2.6873 | 4.4693 | 4.5214 | 4.6174 |
| (0.25, 0.5, −0.25) | 1.9009 | 2.5275 | 2.6870 | 4.4728 | 4.5221 | 4.6178 |
| (0.25, 0.5, 0.5) | 1.9038 | 2.5287 | 2.6868 | 4.4679 | 4.5214 | 4.6253 |
| (0.25, 0.333, 0) | 1.9038 | 2.5231 | 2.6833 | 4.4654 | 4.4928 | 4.5985 |
| (0.25, 0.333, 0.25) | 1.8928 | 2.5248 | 2.6828 | 4.4637 | 4.4933 | 4.6117 |
| (0.25, 0.167, 0) | 1.9072 | 2.5159 | 2.6826 | 4.4013 | 4.4725 | 4.5791 |
| (0.25, 0.333, −0.25) | 1.9019 | 2.5233 | 2.6824 | 4.4642 | 4.4907 | 4.6073 |
| (0.25, 0.167, 0.25) | 1.9021 | 2.5181 | 2.6820 | 4.4013 | 4.4728 | 4.5926 |
| (0.25, 0.333, 0.5) | 1.8948 | 2.5250 | 2.6820 | 4.4631 | 4.4915 | 4.6222 |
| (0.25, 0.167, −0.25) | 1.8974 | 2.5175 | 2.6813 | 4.4009 | 4.4678 | 4.5819 |
| (0.25, 0.167, 0.5) | 1.8888 | 2.5197 | 2.6806 | 4.4011 | 4.4688 | 4.5957 |
| (0.5, 0.167, 0.5) | 1.9183 | 2.5076 | 2.6606 | 4.3869 | 4.4719 | 4.5815 |
| (0.5, 0.167, −0.25) | 1.9077 | 2.5068 | 2.6603 | 4.3873 | 4.4690 | 4.5777 |
| (0.5, 0.167, 0.25) | 1.9109 | 2.5063 | 2.6604 | 4.3875 | 4.4744 | 4.5806 |
| (0.375, −0.167, 0.5) | 1.9163 | 2.5135 | 2.6703 | 4.3881 | 4.4701 | 4.5793 |
| (0.5, 0.167, 0) | 1.8988 | 2.5055 | 2.6600 | 4.3882 | 4.4715 | 4.5775 |
| (0.375, −0.167, 0.25) | 1.9146 | 2.5126 | 2.6705 | 4.3888 | 4.4726 | 4.5830 |
| (0.375, −0.167, −0.25) | 1.9024 | 2.5125 | 2.6697 | 4.3892 | 4.4728 | 4.5777 |
| (0.375, −0.167, 0) | 1.8972 | 2.5117 | 2.6700 | 4.3899 | 4.4753 | 4.5802 |
| (0.375, 0.167, −0.25) | 1.8967 | 2.5076 | 2.6679 | 4.3932 | 4.4614 | 4.5769 |
| (0.375, 0.167, 0.5) | 1.9020 | 2.5091 | 2.6680 | 4.3942 | 4.4675 | 4.5860 |
| (0.375, 0.167, 0) | 1.9032 | 2.5059 | 2.6684 | 4.3945 | 4.4672 | 4.5738 |
| (0.375, 0.167, 0.25) | 1.9069 | 2.5073 | 2.6685 | 4.3949 | 4.4732 | 4.5816 |
| (0.375, −0.333, 0.5) | 1.9187 | 2.5168 | 2.6696 | 4.4628 | 4.4824 | 4.6007 |
| (0.375, −0.333, 0.25) | 1.9112 | 2.5168 | 2.6694 | 4.4654 | 4.4816 | 4.5918 |
| (0.375, −0.333, −0.25) | 1.9074 | 2.5159 | 2.6690 | 4.4650 | 4.4815 | 4.6083 |
| (0.375, −0.333, 0) | 1.8969 | 2.5159 | 2.6689 | 4.4672 | 4.4805 | 4.5961 |
| (0.375, 0.5, 0.5) | 1.9161 | 2.5162 | 2.6679 | 4.4740 | 4.5187 | 4.6059 |
| (0.375, 0.5, 0.25) | 1.9043 | 2.5161 | 2.6677 | 4.4746 | 4.5195 | 4.5891 |
| (0.375, 0.5, −0.25) | 1.9103 | 2.5152 | 2.6676 | 4.4703 | 4.5187 | 4.6071 |
| (0.375, 0.333, 0) | 1.9018 | 2.5103 | 2.6674 | 4.4658 | 4.4779 | 4.5888 |
| (0.375, 0.333, 0.25) | 1.8984 | 2.5115 | 2.6674 | 4.4752 | 4.4787 | 4.5948 |
| (0.375, 0.5, 0) | 1.8991 | 2.5152 | 2.6674 | 4.4698 | 4.5196 | 4.5884 |
| (0.375, 0.333, 0.5) | 1.9056 | 2.5124 | 2.6672 | 4.4733 | 4.4779 | 4.6082 |
| (0.375, 0.333, −0.25) | 1.9055 | 2.5111 | 2.6672 | 4.4637 | 4.4779 | 4.6009 |
| (0.5, 0.333, 0.5) | 1.9174 | 2.5091 | 2.6606 | 4.4627 | 4.4843 | 4.6011 |
| (0.5, 0.5, 0.5) | 1.9202 | 2.5098 | 2.6604 | 4.4749 | 4.5187 | 4.6029 |
| (0.5, 0.333, 0.25) | 1.9083 | 2.5081 | 2.6603 | 4.4633 | 4.4837 | 4.6035 |
| (0.5, 0.333, −0.25) | 1.9071 | 2.5086 | 2.6603 | 4.4578 | 4.4803 | 4.5944 |
| (0.5, 0.5, 0.25) | 1.9101 | 2.5091 | 2.6601 | 4.4673 | 4.5191 | 4.5981 |
| (0.5, 0.333, 0) | 1.8981 | 2.5076 | 2.6599 | 4.4585 | 4.4794 | 4.5948 |
| (0.5, 0.5, 0) | 1.8977 | 2.5085 | 2.6597 | 4.4587 | 4.5195 | 4.5911 |

BoltzTraP2 returned 2.7182 eV for the valence band's top and 4.3467 eV for the conduction band's bottom. Their difference is a gap of 1.629 eV, against 1.036 eV in the run that relaxed the cell, which had rVV10 and other settings, and no Hubbard term. The gap is left as it is, with no hybrid's correction.

A series can swing between its points, so 40 further k-points beside the edges were calculated and kept out of the fit:

| k | V1 calculated | V1 fitted | C1 calculated | C1 fitted |
| --- | --- | --- | --- | --- |
| (0.004, 0.322, −0.011) | 2.7126 | 2.7126 | 4.4751 | 4.4746 |
| (−0.02, 0.325, 0.028) | 2.7137 | 2.7136 | 4.4776 | 4.4758 |
| (−0.012, 0.365, −0.071) | 2.7151 | 2.7151 | 4.4816 | 4.4836 |
| (−0.051, 0.392, 0.057) | 2.7161 | 2.7161 | 4.4828 | 4.4848 |
| (0.004, 0.322, 0.239) | 2.7107 | 2.7106 | 4.4725 | 4.4721 |
| (−0.02, 0.325, 0.278) | 2.7112 | 2.7111 | 4.4764 | 4.4746 |
| (−0.012, 0.365, 0.179) | 2.7142 | 2.7142 | 4.4804 | 4.4816 |
| (−0.051, 0.392, 0.307) | 2.7134 | 2.7134 | 4.4847 | 4.4850 |
| (0.004, 0.488, −0.011) | 2.7181 | 2.7181 | 4.4826 | 4.4828 |
| (−0.02, 0.491, 0.028) | 2.7179 | 2.7180 | 4.4827 | 4.4829 |
| (−0.012, −0.468, −0.071) | 2.7176 | 2.7176 | 4.4819 | 4.4830 |
| (−0.051, −0.441, 0.057) | 2.7149 | 2.7149 | 4.4806 | 4.4829 |
| (0.004, 0.488, 0.239) | 2.7161 | 2.7161 | 4.4830 | 4.4831 |
| (−0.02, 0.491, 0.278) | 2.7154 | 2.7154 | 4.4845 | 4.4843 |
| (−0.012, −0.468, 0.179) | 2.7165 | 2.7165 | 4.4835 | 4.4848 |
| (−0.051, −0.441, 0.307) | 2.7123 | 2.7123 | 4.4823 | 4.4844 |
| (0.004, 0.488, 0.489) | 2.7136 | 2.7136 | 4.4851 | 4.4852 |
| (−0.02, 0.491, −0.472) | 2.7135 | 2.7135 | 4.4845 | 4.4847 |
| (−0.012, −0.468, 0.429) | 2.7135 | 2.7135 | 4.4849 | 4.4856 |
| (−0.051, −0.441, −0.443) | 2.7110 | 2.7111 | 4.4780 | 4.4803 |
| (0.379, −0.012, 0.239) | 2.6696 | 2.6696 | 4.3510 | 4.3510 |
| (0.355, −0.009, 0.278) | 2.6726 | 2.6726 | 4.3521 | 4.3520 |
| (0.363, 0.032, 0.179) | 2.6712 | 2.6712 | 4.3544 | 4.3541 |
| (0.324, 0.059, 0.307) | 2.6754 | 2.6755 | 4.3609 | 4.3601 |
| (0.379, −0.012, 0.489) | 2.6691 | 2.6691 | 4.3501 | 4.3501 |
| (0.355, −0.009, −0.472) | 2.6718 | 2.6718 | 4.3513 | 4.3513 |
| (0.363, 0.032, 0.429) | 2.6708 | 2.6708 | 4.3535 | 4.3531 |
| (0.324, 0.059, −0.443) | 2.6747 | 2.6747 | 4.3601 | 4.3599 |
| (−0.496, −0.012, −0.011) | 2.6601 | 2.6600 | 4.3480 | 4.3480 |
| (0.48, −0.009, 0.028) | 2.6603 | 2.6603 | 4.3480 | 4.3479 |
| (0.488, 0.032, −0.071) | 2.6601 | 2.6601 | 4.3495 | 4.3492 |
| (0.449, 0.059, 0.057) | 2.6619 | 2.6619 | 4.3545 | 4.3541 |
| (−0.496, −0.012, 0.239) | 2.6602 | 2.6603 | 4.3474 | 4.3474 |
| (0.48, −0.009, 0.278) | 2.6607 | 2.6607 | 4.3473 | 4.3472 |
| (0.488, 0.032, 0.179) | 2.6603 | 2.6604 | 4.3490 | 4.3488 |
| (0.449, 0.059, 0.307) | 2.6623 | 2.6623 | 4.3536 | 4.3531 |
| (−0.496, −0.012, 0.489) | 2.6604 | 2.6604 | 4.3471 | 4.3470 |
| (0.48, −0.009, −0.472) | 2.6607 | 2.6607 | 4.3470 | 4.3469 |
| (0.488, 0.032, 0.429) | 2.6606 | 2.6606 | 4.3485 | 4.3482 |
| (0.449, 0.059, −0.443) | 2.6620 | 2.6620 | 4.3533 | 4.3528 |

Over all the bands, weighted by how near each level is to its edge, the root mean square miss is 0.5 meV. The series doesn't overshoot the calculated edges.

### Valleys and band edges

A valley is a minimum of a band's distance from the gap. Minima with a barrier of under 15 meV between them count as one valley, which is placed at a point of symmetry if it holds one, and its depth is that of its lowest point. These lie within 0.3 eV of their edge. Copies are those that symmetry makes, less any that are joined in that way, and more copies or bands hold more carriers at the same energy. Each band here holds one electron to a cell, since the two spins are counted apart.

| Carriers | k | Depth (eV) | Copies | Bands |
| --- | --- | --- | --- | --- |
| holes | (0, 0.5, 0) | 0.000 | 1 | 1 |
| holes | (0, 0.5, 0.5) | 0.178 | 1 | 1 |
| electrons | (0.5, 0, 0.5) | 0.000 | 1 | 1 |
| electrons | (0.5, 0, 0.5) | 0.115 | 1 | 1 |
| electrons | (0.5, 0, 0) | 0.203 | 1 | 1 |
| electrons | (0.5, 0, 0.5) | 0.278 | 1 | 1 |

The highest valence band is 0.06 eV wide among the calculated points, and the lowest conduction band 0.14 eV.

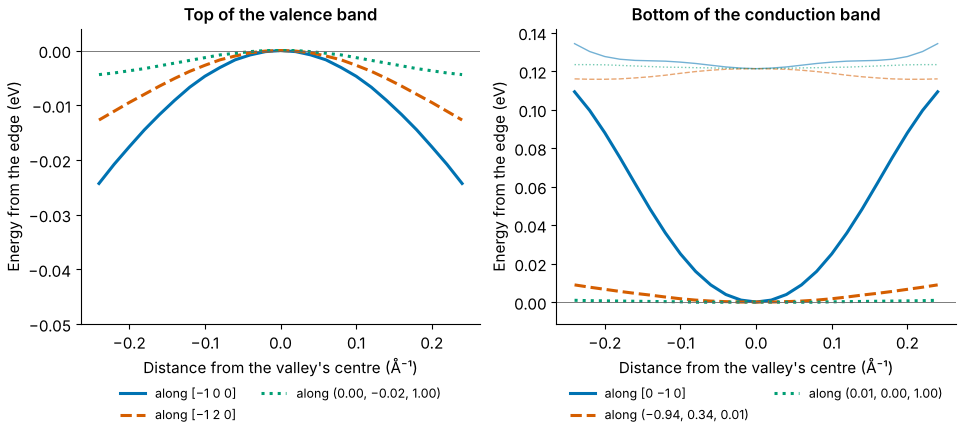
The interpolated bands of NaCr3Cl8O (F2) near each edge, in r²SCAN+U, along the three principal axes of that side's conductivity. Thick lines are the band at the edge, and thin ones any of the next three that come into view. The two panels have their own scales.

The band at the holes' edge, in eV from that edge, through k = (0, 0.5, 0):

| Distance (Å⁻¹) | Along [−1 0 0] | Along [−1 2 0] | Along (0.00, −0.02, 1.00) |
| --- | --- | --- | --- |
| −0.24 | −0.0243 | −0.0127 | −0.0044 |
| −0.22 | −0.0208 | −0.0111 | −0.0041 |
| −0.20 | −0.0176 | −0.0095 | −0.0037 |
| −0.18 | −0.0145 | −0.0080 | −0.0033 |
| −0.16 | −0.0117 | −0.0065 | −0.0028 |
| −0.14 | −0.0091 | −0.0051 | −0.0023 |
| −0.12 | −0.0067 | −0.0038 | −0.0018 |
| −0.10 | −0.0047 | −0.0027 | −0.0013 |
| −0.08 | −0.0031 | −0.0017 | −0.0008 |
| −0.06 | −0.0017 | −0.0010 | −0.0005 |
| −0.04 | −0.0008 | −0.0004 | −0.0002 |
| −0.02 | −0.0002 | −0.0001 | 0.0000 |
| 0.00 | 0.0000 | 0.0000 | 0.0000 |
| 0.02 | −0.0002 | −0.0001 | 0.0000 |
| 0.04 | −0.0008 | −0.0004 | −0.0002 |
| 0.06 | −0.0017 | −0.0010 | −0.0005 |
| 0.08 | −0.0031 | −0.0017 | −0.0008 |
| 0.10 | −0.0047 | −0.0027 | −0.0013 |
| 0.12 | −0.0067 | −0.0038 | −0.0018 |
| 0.14 | −0.0091 | −0.0051 | −0.0023 |
| 0.16 | −0.0117 | −0.0065 | −0.0028 |
| 0.18 | −0.0145 | −0.0080 | −0.0033 |
| 0.20 | −0.0176 | −0.0095 | −0.0037 |
| 0.22 | −0.0208 | −0.0111 | −0.0041 |
| 0.24 | −0.0243 | −0.0127 | −0.0044 |

Its rise is its mean move away from the gap at ±0.04 Å⁻¹, and a parabola has m/mₑ = 3.81 eV Å² × k² over that rise. These masses are the fitted series' at this one point, and the next section's average over all the warm carriers. A rise that is smaller than the fit's miss of 0.5 meV gives only a rough one.

| Along | Rise (meV) | Mass (mₑ) |
| --- | --- | --- |
| [−1 0 0] | 0.80 | 7.6 |
| [−1 2 0] | 0.40 | 15 |
| (0.00, −0.02, 1.00) | 0.20 | flat |

The band at the electrons' edge, in eV from that edge, through k = (0.5, 0, 0.5):

| Distance (Å⁻¹) | Along [0 −1 0] | Along (−0.94, 0.34, 0.01) | Along (0.01, 0.00, 1.00) |
| --- | --- | --- | --- |
| −0.24 | 0.1093 | 0.0090 | 0.0010 |
| −0.22 | 0.0996 | 0.0078 | 0.0008 |
| −0.20 | 0.0880 | 0.0067 | 0.0007 |
| −0.18 | 0.0751 | 0.0056 | 0.0006 |
| −0.16 | 0.0616 | 0.0046 | 0.0005 |
| −0.14 | 0.0483 | 0.0037 | 0.0004 |
| −0.12 | 0.0360 | 0.0027 | 0.0003 |
| −0.10 | 0.0251 | 0.0018 | 0.0002 |
| −0.08 | 0.0160 | 0.0011 | 0.0000 |
| −0.06 | 0.0090 | 0.0006 | 0.0000 |
| −0.04 | 0.0040 | 0.0003 | 0.0000 |
| −0.02 | 0.0011 | 0.0001 | 0.0001 |
| 0.00 | 0.0001 | 0.0001 | 0.0001 |
| 0.02 | 0.0011 | 0.0001 | 0.0001 |
| 0.04 | 0.0040 | 0.0003 | 0.0000 |
| 0.06 | 0.0090 | 0.0006 | 0.0000 |
| 0.08 | 0.0160 | 0.0011 | 0.0000 |
| 0.10 | 0.0251 | 0.0018 | 0.0002 |
| 0.12 | 0.0360 | 0.0027 | 0.0003 |
| 0.14 | 0.0483 | 0.0037 | 0.0004 |
| 0.16 | 0.0616 | 0.0046 | 0.0005 |
| 0.18 | 0.0751 | 0.0056 | 0.0006 |
| 0.20 | 0.0880 | 0.0067 | 0.0007 |
| 0.22 | 0.0996 | 0.0078 | 0.0008 |
| 0.24 | 0.1093 | 0.0090 | 0.0010 |

Its rises and masses are found in the same way.

| Along | Rise (meV) | Mass (mₑ) |
| --- | --- | --- |
| [0 −1 0] | 3.90 | 1.6 |
| (−0.94, 0.34, 0.01) | 0.20 | flat |
| (0.01, 0.00, 1.00) | −0.10 | flat |

### Effective masses

The mass that counts for conduction averages over every valley and band that the carriers occupy. With one time τ between collisions, σ = ne²τ/m, so the calculated σ/τ and n give the tensor 1/m without any knowledge of τ.

For holes at 300 K, BoltzTraP2 returned these densities and conductivities, with σ/τ in 10¹⁶ S/(m s):

| Fermi level into the band (eV) | Holes per cm³ | xx | xy | xz | yy | yz | zz |
| --- | --- | --- | --- | --- | --- | --- | --- |
| −0.280 | 1.24×10¹⁶ | 0.0016 | −0.0001 | 0.0000 | 0.0003 | 0.0000 | 0.0000 |
| −0.260 | 2.69×10¹⁶ | 0.0034 | −0.0002 | 0.0000 | 0.0007 | 0.0000 | 0.0001 |
| −0.240 | 5.83×10¹⁶ | 0.0074 | −0.0004 | 0.0000 | 0.0014 | 0.0000 | 0.0001 |
| −0.220 | 1.26×10¹⁷ | 0.0160 | −0.0009 | −0.0001 | 0.0031 | 0.0001 | 0.0003 |
| −0.200 | 2.74×10¹⁷ | 0.0346 | −0.0019 | −0.0001 | 0.0067 | 0.0001 | 0.0006 |
| −0.180 | 5.94×10¹⁷ | 0.0749 | −0.0041 | −0.0003 | 0.0145 | 0.0003 | 0.0013 |
| −0.160 | 1.29×10¹⁸ | 0.1623 | −0.0089 | −0.0006 | 0.0314 | 0.0006 | 0.0029 |
| −0.140 | 2.79×10¹⁸ | 0.3511 | −0.0193 | −0.0014 | 0.0679 | 0.0012 | 0.0062 |
| −0.120 | 6.03×10¹⁸ | 0.7581 | −0.0417 | −0.0030 | 0.1464 | 0.0027 | 0.0134 |
| −0.100 | 1.30×10¹⁹ | 1.6295 | −0.0892 | −0.0064 | 0.3133 | 0.0057 | 0.0287 |
| −0.080 | 2.78×10¹⁹ | 3.4689 | −0.1882 | −0.0137 | 0.6612 | 0.0120 | 0.0605 |
| −0.060 | 5.89×10¹⁹ | 7.2369 | −0.3854 | −0.0285 | 1.3545 | 0.0245 | 0.1234 |

Between those rows, the 1.0×10¹⁷ holes per cm³ of a net doping of 10¹⁷ have this σ/τ, in the same unit:

```
    0.012617    -0.000696    -0.000050
   -0.000696     0.002444     0.000045
   -0.000050     0.000045     0.000225
```

Dividing by ne²/mₑ = 0.2818, also in that unit, gives 1/m in 1/mₑ:

```
    0.04477    -0.00247    -0.00018
   -0.00247     0.00867     0.00016
   -0.00018     0.00016     0.00080
```

Its principal masses are 22 along [1 0 0], over 30 along [−1 2 0] and over 30 along (0.00, −0.02, 1.00). The conductivity mass of grains side by side is their harmonic mean, 55.3 mₑ, which says only that the band is flat and its carriers are localised. The Fermi level lies 0.226 eV from the edge, inside the gap, where one parabolic band of free electrons would hold 4.00×10¹⁵ per cm³. The density-of-states mass is therefore (1.00×10¹⁷/4.00×10¹⁵)^(2/3) = 8.55 mₑ.

With four different tenths of the k-points left out of the fit, though never the two at the edges, the conductivity mass is 55.32, 55.29, 55.36 and 55.31. Its largest change, 0.057 mₑ, is taken as the error from the sampling.

For electrons at 300 K, BoltzTraP2 returned these densities and conductivities, with σ/τ in 10¹⁶ S/(m s):

| Fermi level into the band (eV) | Electrons per cm³ | xx | xy | xz | yy | yz | zz |
| --- | --- | --- | --- | --- | --- | --- | --- |
| −0.259 | 1.45×10¹⁶ | 0.0029 | 0.0071 | 0.0000 | 0.0203 | 0.0000 | 0.0000 |
| −0.239 | 3.14×10¹⁶ | 0.0062 | 0.0154 | 0.0000 | 0.0440 | 0.0000 | 0.0000 |
| −0.219 | 6.81×10¹⁶ | 0.0135 | 0.0334 | 0.0000 | 0.0954 | 0.0000 | 0.0001 |
| −0.199 | 1.48×10¹⁷ | 0.0294 | 0.0723 | 0.0000 | 0.2067 | 0.0000 | 0.0002 |
| −0.179 | 3.20×10¹⁷ | 0.0636 | 0.1568 | −0.0001 | 0.4480 | 0.0001 | 0.0005 |
| −0.159 | 6.93×10¹⁷ | 0.1378 | 0.3396 | −0.0001 | 0.9704 | 0.0002 | 0.0010 |
| −0.139 | 1.50×10¹⁸ | 0.2983 | 0.7351 | −0.0003 | 2.1004 | 0.0004 | 0.0023 |
| −0.119 | 3.24×10¹⁸ | 0.6444 | 1.5886 | −0.0007 | 4.5387 | 0.0009 | 0.0049 |
| −0.099 | 6.99×10¹⁸ | 1.3872 | 3.4211 | −0.0014 | 9.7726 | 0.0020 | 0.0106 |
| −0.079 | 1.50×10¹⁹ | 2.9624 | 7.3127 | −0.0031 | 20.8823 | 0.0043 | 0.0226 |
| −0.059 | 3.16×10¹⁹ | 6.2226 | 15.3906 | −0.0067 | 43.9199 | 0.0089 | 0.0479 |
| −0.039 | 6.51×10¹⁹ | 12.6503 | 31.4045 | −0.0145 | 89.5003 | 0.0181 | 0.0991 |

Between those rows, the 1.0×10¹⁷ electrons per cm³ of a net doping of 10¹⁷ have this σ/τ, in the same unit:

```
    0.019896     0.049027    -0.000020
    0.049027     0.140089     0.000029
   -0.000020     0.000029     0.000151
```

Dividing by ne²/mₑ = 0.2818, also in that unit, gives 1/m in 1/mₑ:

```
    0.07060     0.17398    -0.00007
    0.17398     0.49713     0.00010
   -0.00007     0.00010     0.00053
```

Its principal masses are 1.8 along [0 1 0], over 30 along (0.94, −0.34, −0.01) and over 30 along (0.01, 0.00, 1.00). The conductivity mass of grains side by side is their harmonic mean, 5.28 mₑ. The Fermi level lies 0.209 eV from the edge, inside the gap, where one parabolic band of free electrons would hold 7.87×10¹⁵ per cm³. The density-of-states mass is therefore (1.00×10¹⁷/7.87×10¹⁵)^(2/3) = 5.45 mₑ.

With four different tenths of the k-points left out of the fit, though never the two at the edges, the conductivity mass is 5.206, 5.255, 5.199 and 5.250. Its largest change, 0.080 mₑ, is taken as the error from the sampling. BoltzTraP2's four fits and sums, for both carriers, took 13 s on 4 CPUs (Intel Xeon @ 2.80GHz).

Hotter carriers reach further from the edge, where a band is no longer a parabola and other valleys begin:

| Carriers | T (K) | Lightest | Middle | Heaviest | Conductivity mass | Density-of-states mass |
| --- | --- | --- | --- | --- | --- | --- |
| holes | 300 | 22.3 | over 30 | over 30 | over 30 | 8.55 |
| holes | 600 | over 30 | over 30 | over 30 | over 30 | 6.10 |
| holes | 900 | over 30 | over 30 | over 30 | over 30 | 4.84 |
| electrons | 300 | 1.79 | over 30 | over 30 | 5.28 | 5.45 |
| electrons | 600 | 3.15 | over 30 | over 30 | 9.27 | 4.73 |
| electrons | 900 | 5.14 | over 30 | over 30 | 15.0 | 4.42 |

### The undoped crystal

A band holds carriers as N = 2(m kT/2πħ²)^(3/2) levels at its edge would, with m the density-of-states mass above. Heat then excites nᵢ = √(N_c N_v) exp(−E_g/2kT) of each kind. The gap is 1.629 eV, as these bands have it, and is kept at its value for atoms at rest.

| T (K) | N_c (per cm³) | N_v (per cm³) | E_g/2kT | nᵢ (per cm³) | Fermi level above the valence top (eV) |
| --- | --- | --- | --- | --- | --- |
| 300 | 3.19×10²⁰ | 6.28×10²⁰ | 31.50 | 9.38×10⁶ | 0.823 |
| 600 | 7.30×10²⁰ | 1.07×10²¹ | 15.75 | 1.28×10¹⁴ | 0.824 |
| 900 | 1.21×10²¹ | 1.39×10²¹ | 10.50 | 3.58×10¹⁶ | 0.819 |

### Limits

A mass's error bar is its largest change when a tenth of the k-points is left out of the fit. That covers the sampling alone, and not the functional or the model. Any open shell's filling is the one in which the run settled, and wasn't compared with others. No Boltzmann mobility is given. Moments that heat has disordered would scatter the carriers and change their bands, which this calculation leaves out. Whether the crystal can be doped is a question for its defects.
